# Simulated properties of Sn2B2OF8, polymorph S1

The nominal charges in Sn2B2OF8 are Sn +2, B +3, O -2 and F -1. A structure search gave the polymorphs and their orderings their names. “The learned potential” is the interatomic potential of that search. Our DFT code, like VASP, is a plane-wave DFT code. These logs supplement a report on the compound, whose other calculations supply the inputs that aren't derived here.

S1, an ordered state, as relaxed in r²SCAN+rVV10 with no U, in fractional coordinates:
P1; a 4.613, b 6.523, c 6.691, α 114.1, β 110.1, γ 95.5
Sn 0.756 0.171 0.230
Sn 0.941 0.798 0.713
B 0.231 0.728 0.199
B 0.759 0.399 0.819
O 0.007 0.620 0.948
F 0.599 0.903 0.863
F 0.541 0.825 0.220
F 0.625 0.364 0.966
F 0.149 0.915 0.347
F 0.875 0.207 0.720
F 0.228 0.092 0.062
F 0.270 0.571 0.291
F 0.520 0.407 0.624
Sn has 3 or 4 O/F at 2.14–2.51 Å; B has 4 O/F at 1.39–1.45 Å.
By those neighbours, the Sn polyhedra share corners with one another and form chains; the B polyhedra share corners with one another and form isolated groups. All the bonds between cations and anions together form sheets.

A calculation below may use another cell or other axes, or relax the structure again.

## Charges and bonding of Sn2B2OF8 in polymorph S1

It is one ordered structure, in space group P1.

Bader's analysis divides space at the surfaces across which the electron density has no gradient, so that each nucleus has a basin. The basins were found in the density of all electrons, rebuilt from the projector-augmented waves, with the weights of Yu and Trinkle in critic2. The smooth valence density was then added up in them, since a grid can't resolve the cusps at the nuclei.

The cell has 13 atoms, and these vectors in Å, which fix the axes x, y and z and all fractional coordinates: a₁ = (4.6123, 0.0729, 0.0260); a₂ = (-0.7287, 6.4822, -0.0481); a₃ = (-2.2893, -2.9688, 5.5415). The density is that of r²SCAN+rVV10 in VASP at 600 eV, on a 6×4×4 mesh of k-points, and is tabulated on a grid of 72×96×96 points.

```
       N       E                     dE             d eps       ncg     rms          rms(c)
DAV:   1    -0.127161620451E+03   -0.12716E+03   -0.33504E+00 11472   0.252E+01    0.132E+00
DAV:   2    -0.127164560903E+03   -0.29405E-02   -0.38107E-01 11824   0.719E+00    0.856E-01
DAV:   3    -0.127174783585E+03   -0.10223E-01   -0.12396E-01 11344   0.356E+00    0.438E-01
DAV:   4    -0.127173968828E+03    0.81476E-03   -0.16356E-02 12144   0.179E+00    0.239E-01
DAV:   5    -0.127175070197E+03   -0.11014E-02   -0.61598E-03 11840   0.113E+00    0.764E-02
DAV:   6    -0.127175133824E+03   -0.63627E-04   -0.87864E-04 11272   0.364E-01    0.443E-02
DAV:   7    -0.127175193783E+03   -0.59959E-04   -0.40604E-04 11440   0.300E-01    0.213E-02
DAV:   8    -0.127175199242E+03   -0.54586E-05   -0.10884E-04  7992   0.120E-01    0.157E-02
DAV:   9    -0.127175189322E+03    0.99198E-05   -0.47601E-05  9016   0.118E-01    0.646E-03
DAV:  10    -0.127175184248E+03    0.50733E-05   -0.94494E-06  6224   0.479E-02    0.416E-03
DAV:  11    -0.127175182330E+03    0.19179E-05   -0.29266E-06  4912   0.459E-02
   1 F= -.12717518E+03 E0= -.12717518E+03  d E =-.192787E-30
```

This is critic2's table, with the atoms in order of atomic number. Volumes are in bohr³, each of 0.14818 Å³. The last column has the valence electrons in each basin, and the columns cp, ncp and mult, which label the sites, aren't used. Nor are Pop and Lap, the sums of the whole density and its Laplacian, which the cusps spoil.

```
* Integrated atomic properties
# Integrable properties 1 to 4
# Id   cp   ncp   Name  Z   mult     Volume            Pop             Lap          electrons
  1    1    1      B    5   --   7.17123843E+00  2.50617926E+00 -9.02824277E-02  5.12449193E-01
  2    2    2      B    5   --   7.22216950E+00  2.50335558E+00  4.12347759E-01  5.13941145E-01
  3    3    3      O    8   --   8.71810374E+01  9.54010500E+00 -2.49723010E+00  7.56942513E+00
  4    4    4      F    9   --   8.98311564E+01  9.79591167E+00  8.73698313E-01  7.78021337E+00
  5    5    5      F    9   --   8.44104434E+01  9.94751799E+00 -1.06497179E+00  7.84836571E+00
  6    6    6      F    9   --   9.53761981E+01  9.91886751E+00 -2.15985291E+00  7.85343286E+00
  7    7    7      F    9   --   9.30960504E+01  9.83617648E+00  2.32036292E+00  7.86002072E+00
  8    8    8      F    9   --   9.54114106E+01  9.97441118E+00 -1.23539883E-01  7.86326741E+00
  9    9    9      F    9   --   8.42290585E+01  9.76952413E+00 -2.43407430E-01  7.77757208E+00
  10   10   10     F    9   --   9.50674186E+01  9.85698175E+00  2.79308852E-01  7.86218198E+00
  11   11   11     F    9   --   9.64819092E+01  9.85193844E+00  2.35285138E-01  7.85847202E+00
  12   12   12     Sn   50  --   1.37676328E+02  4.66493215E+01 -1.06284963E+00  1.23230167E+01
  13   13   13     Sn   50  --   1.45497463E+02  4.67662743E+01  3.12113120E+00  1.23776410E+01
------------------------------------------------------------------------------------------------
  Sum                            1.11865188E+03  1.86916565E+02 -4.70734562E-14  9.59999993E+01
```

critic2 took 1.9 s, reading the grids included, with 16 threads (AMD EPYC).

The basins hold 96.000 of the cell's 96 valence electrons, and fill 165.77 of its 165.77 Å³. An atom's charge is the valence count that the calculation gives it, less the electrons N in its basin. Its radius is that of a sphere of the basin's volume.

| Site | Atoms | Fractional position | Valence | N | Charge (e) | Volume (Å³) | Radius (Å) |
| --- | --- | --- | --- | --- | --- | --- | --- |
| Sn1 | 1 | 0.756 0.171 0.230 | 14 | 12.323 | +1.677 | 20.40 | 1.70 |
| Sn2 | 1 | 0.941 0.798 0.713 | 14 | 12.378 | +1.622 | 21.56 | 1.73 |
| B1 | 1 | 0.231 0.728 0.199 | 3 | 0.512 | +2.488 | 1.06 | 0.63 |
| B2 | 1 | 0.759 0.399 0.819 | 3 | 0.514 | +2.486 | 1.07 | 0.63 |
| O | 1 | 0.007 0.620 0.948 | 6 | 7.569 | -1.569 | 12.92 | 1.46 |
| F1 | 1 | 0.599 0.903 0.863 | 7 | 7.780 | -0.780 | 13.31 | 1.47 |
| F2 | 1 | 0.541 0.825 0.220 | 7 | 7.848 | -0.848 | 12.51 | 1.44 |
| F3 | 1 | 0.625 0.364 0.966 | 7 | 7.853 | -0.853 | 14.13 | 1.50 |
| F4 | 1 | 0.149 0.915 0.347 | 7 | 7.860 | -0.860 | 13.80 | 1.49 |
| F5 | 1 | 0.875 0.207 0.720 | 7 | 7.863 | -0.863 | 14.14 | 1.50 |
| F6 | 1 | 0.228 0.092 0.062 | 7 | 7.778 | -0.778 | 12.48 | 1.44 |
| F7 | 1 | 0.270 0.571 0.291 | 7 | 7.862 | -0.862 | 14.09 | 1.50 |
| F8 | 1 | 0.520 0.407 0.624 | 7 | 7.859 | -0.859 | 14.30 | 1.51 |

For an error bar the charges were found again in r²SCAN with lighter settings: 500 eV, a 3×2×2 mesh, a grid of 60×80×80 points and no rVV10.

```
* Integrated atomic properties
# Integrable properties 1 to 4
# Id   cp   ncp   Name  Z   mult     Volume            Pop             Lap          electrons
  1    1    1      B    5   --   7.28551872E+00  2.52565865E+00 -6.39677530E-01  5.21710979E-01
  2    2    2      B    5   --   7.32885782E+00  2.50993218E+00 -3.84692734E-01  5.22945781E-01
  3    3    3      O    8   --   8.70825226E+01  9.51120970E+00  3.94273490E+00  7.56308531E+00
  4    4    4      F    9   --   8.97897809E+01  9.93482550E+00  2.21452247E-01  7.78096046E+00
  5    5    5      F    9   --   8.43972230E+01  9.78499924E+00 -5.52948403E-02  7.84726943E+00
  6    6    6      F    9   --   9.52958472E+01  9.84325401E+00 -5.12311608E-01  7.85082906E+00
  7    7    7      F    9   --   9.31039808E+01  9.84583076E+00 -4.75446697E+00  7.85785550E+00
  8    8    8      F    9   --   9.53573708E+01  9.79319644E+00  4.97590250E+00  7.86061705E+00
  9    9    9      F    9   --   8.41194648E+01  9.72610525E+00 -7.48228241E-01  7.77789152E+00
  10   10   10     F    9   --   9.51568403E+01  9.80711519E+00  3.33702837E-01  7.85963185E+00
  11   11   11     F    9   --   9.65123408E+01  9.82160034E+00  1.74925929E-01  7.85622059E+00
  12   12   12     Sn   50  --   1.37738303E+02  4.62219328E+01 -1.20466876E-01  1.23231619E+01
  13   13   13     Sn   50  --   1.45483831E+02  4.68664509E+01 -2.43357961E+00  1.23778248E+01
------------------------------------------------------------------------------------------------
  Sum                            1.11865188E+03  1.86192111E+02  3.47766260E-12  9.60000042E+01
```

critic2 took 1.2 s, reading the grids included, with 16 threads (AMD EPYC).

Then they were found with those settings in the hybrid HSE06.

```
       N       E                     dE             d eps       ncg     rms          rms(c)
DAV:   1    -0.913381087874E+02   -0.91338E+02   -0.23601E+00  1454   0.114E+01    0.696E-01
DAV:   2    -0.913758463221E+02   -0.37738E-01   -0.26649E-01  1716   0.606E+00    0.639E-01
DAV:   3    -0.913779137089E+02   -0.20674E-02   -0.13051E-02  1480   0.124E+00    0.498E-01
DAV:   4    -0.913788326638E+02   -0.91895E-03   -0.28559E-03  1102   0.631E-01    0.364E-01
DAV:   5    -0.913795682246E+02   -0.73556E-03   -0.92806E-04   772   0.538E-01    0.271E-01
DAV:   6    -0.913800340083E+02   -0.46578E-03   -0.50640E-04   562   0.548E-01    0.202E-01
DAV:   7    -0.913803606304E+02   -0.32662E-03   -0.98705E-04   604   0.575E-01    0.150E-01
DAV:   8    -0.913805912641E+02   -0.23063E-03   -0.66278E-04   564   0.525E-01    0.113E-01
DAV:   9    -0.913807401291E+02   -0.14886E-03   -0.34977E-04   530   0.529E-01    0.857E-02
DAV:  10    -0.913808376682E+02   -0.97539E-04   -0.30606E-04   502   0.482E-01    0.629E-02
DAV:  11    -0.913809133769E+02   -0.75709E-04   -0.32990E-04   524   0.487E-01    0.480E-02
DAV:  12    -0.913809659173E+02   -0.52540E-04   -0.24924E-04   496   0.425E-01    0.355E-02
DAV:  13    -0.913810064677E+02   -0.40550E-04   -0.22013E-04   496   0.438E-01    0.276E-02
DAV:  14    -0.913810375029E+02   -0.31035E-04   -0.19028E-04   496   0.366E-01
   1 F= -.91381038E+02 E0= -.91381038E+02  d E =-.543759E-32
```

```
* Integrated atomic properties
# Integrable properties 1 to 4
# Id   cp   ncp   Name  Z   mult     Volume            Pop             Lap          electrons
  1    1    1      B    5   --   7.49269541E+00  2.54414422E+00 -6.42897242E-01  5.40137992E-01
  2    2    2      B    5   --   7.53908307E+00  2.52858159E+00 -3.87044229E-01  5.41542816E-01
  3    3    3      O    8   --   8.69392378E+01  9.50293424E+00  4.08894767E+00  7.55475181E+00
  4    4    4      F    9   --   9.01023076E+01  9.94557893E+00  1.64186881E-01  7.79166557E+00
  5    5    5      F    9   --   8.44529237E+01  9.78553465E+00 -6.41434036E-02  7.84763514E+00
  6    6    6      F    9   --   9.53878527E+01  9.84304443E+00 -6.14464044E-01  7.85046261E+00
  7    7    7      F    9   --   9.32466163E+01  9.84619524E+00 -4.65188785E+00  7.85809933E+00
  8    8    8      F    9   --   9.54855556E+01  9.79374338E+00  4.47581122E+00  7.86101595E+00
  9    9    9      F    9   --   8.43564725E+01  9.73690988E+00 -6.82797688E-01  7.78851738E+00
  10   10   10     F    9   --   9.52476928E+01  9.80765029E+00  3.43676224E-01  7.86003127E+00
  11   11   11     F    9   --   9.66769439E+01  9.82296808E+00  1.71805113E-01  7.85744644E+00
  12   12   12     Sn   50  --   1.36942505E+02  4.61942887E+01 -6.34835437E-02  1.22961907E+01
  13   13   13     Sn   50  --   1.44781995E+02  4.68404619E+01 -2.13770911E+00  1.23525072E+01
------------------------------------------------------------------------------------------------
  Sum                            1.11865188E+03  1.86192036E+02 -8.45545856E-13  9.60000042E+01
```

The error bar is the root of the sum of the squares of the two changes in each element's mean. It covers the settings and the choice between these two functionals, and not the choice of how to divide space.

| Element | First run (e) | Lighter settings (e) | HSE06 (e) | ± |
| --- | --- | --- | --- | --- |
| Sn | +1.650 | +1.649 | +1.676 | 0.026 |
| B | +2.487 | +2.478 | +2.459 | 0.021 |
| O | -1.569 | -1.563 | -1.555 | 0.010 |
| F | -0.838 | -0.836 | -0.839 | 0.003 |

Hirshfeld's rule divides space otherwise. It shares the density at each point among the atoms in proportion to their free, neutral densities, and usually gives smaller charges. Here it was applied to the smooth valence density of the first run.

```
* Integrated atomic properties
# Integrable properties 1 to 4
# Id   cp   ncp   Name  Z   mult     Volume            Pop             Lap          electrons
  1    1    1      B    5   --   7.07528912E+01  4.74421950E+00  6.49771983E+00  2.77149541E+00
  2    2    2      B    5   --   7.43612786E+01  4.73776802E+00  6.48818152E+00  2.76910742E+00
  3    3    3      O    8   --   5.27971155E+01  8.21911510E+00 -2.88274558E+00  6.23731447E+00
  4    4    4      F    9   --   6.04457807E+01  9.22810298E+00 -2.32468673E+00  7.20918106E+00
  5    5    5      F    9   --   5.89314271E+01  9.24101333E+00 -2.58069772E+00  7.13643790E+00
  6    6    6      F    9   --   6.52632548E+01  9.21240287E+00 -2.48164502E+00  7.14108838E+00
  7    7    7      F    9   --   6.44574561E+01  9.14409811E+00 -2.39850842E+00  7.16230325E+00
  8    8    8      F    9   --   6.51345120E+01  9.27593321E+00 -2.47534662E+00  7.15929440E+00
  9    9    9      F    9   --   5.85596778E+01  9.21106797E+00 -2.29369163E+00  7.21604764E+00
  10   10   10     F    9   --   6.58534790E+01  9.16235858E+00 -2.37798015E+00  7.16157799E+00
  11   11   11     F    9   --   6.66559848E+01  9.15882855E+00 -2.41171409E+00  7.15989742E+00
  12   12   12     Sn   50  --   2.04758031E+02  4.77441653E+01  4.82244522E+00  1.34223588E+01
  13   13   13     Sn   50  --   2.10680993E+02  4.78374912E+01  4.41866940E+00  1.34538952E+01
------------------------------------------------------------------------------------------------
  Sum                            1.11865188E+03  1.86916565E+02 -4.13056256E-11  9.59999993E+01
```

critic2 took 5.2 s, reading the grids included, with 16 threads (AMD EPYC).

| Element | Valence | Mean N | Hirshfeld charge (e) | Bader charge (e) |
| --- | --- | --- | --- | --- |
| Sn | 14 | 13.438 | +0.562 | +1.650 |
| B | 3 | 2.770 | +0.230 | +2.487 |
| O | 6 | 6.237 | -0.237 | -1.569 |
| F | 7 | 7.168 | -0.168 | -0.838 |

The nominal charges are oxidation states that were assumed with the composition, and not calculated, so they need not be this structure's. Against them the mean Bader charges are Sn +1.65 for +2 (82%), B +2.49 for +3 (83%), O -1.57 for -2 (78%) and F -0.84 for -1 (84%).

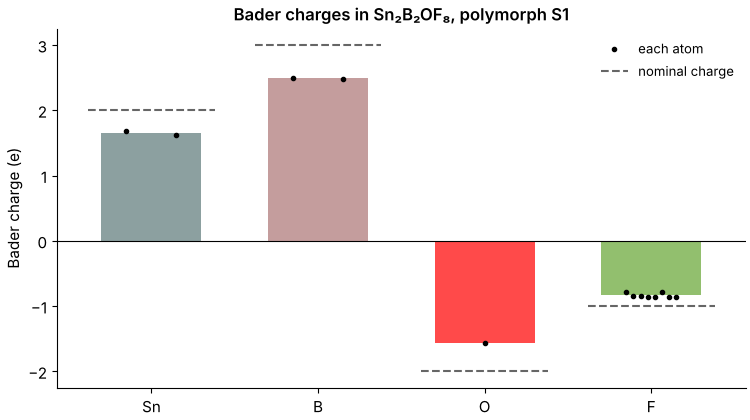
The Bader charge of each atom (dots) and each element's mean (bars), with the assumed nominal charges (dashed).

Neighbours are pairs with no third atom in the sphere that they span, and within 1.2 times either atom's nearest distance, with each distance scaled by the two covalent radii. A contact with under a fifth of the density of the densest one between the same elements is left out, as is one whose line dips twice. Along each pair's straight line the density of all electrons was interpolated, and its least value found. That lies close to the bond critical point of an unbent bond. It is low where closed shells touch, and higher where electrons are shared. Its place divides the distance into two radii.

| Pair | Distance (Å) | In the cell | Least density (e/Å³) | First radius (Å) | Second radius (Å) |
| --- | --- | --- | --- | --- | --- |
| B1–O | 1.442 | 1 | 1.183 | 0.46 | 0.98 |
| B2–O | 1.452 | 1 | 1.153 | 0.46 | 0.99 |
| B1–F7 | 1.390 | 1 | 1.187 | 0.46 | 0.93 |
| B1–F4 | 1.407 | 1 | 1.129 | 0.46 | 0.94 |
| B2–F3 | 1.407 | 1 | 1.116 | 0.46 | 0.94 |
| B2–F8 | 1.412 | 1 | 1.114 | 0.47 | 0.95 |
| B2–F5 | 1.415 | 1 | 1.100 | 0.47 | 0.95 |
| B1–F2 | 1.444 | 1 | 0.997 | 0.48 | 0.97 |
| Sn2–O | 2.270 | 1 | 0.422 | 1.14 | 1.14 |
| Sn2–F6 | 2.143 | 1 | 0.488 | 1.11 | 1.03 |
| Sn1–F1 | 2.152 | 1 | 0.478 | 1.10 | 1.05 |
| Sn2–F1 | 2.166 | 1 | 0.458 | 1.13 | 1.04 |
| Sn1–F6 | 2.203 | 1 | 0.423 | 1.15 | 1.06 |
| Sn1–F2 | 2.339 | 1 | 0.299 | 1.22 | 1.12 |
| Sn1–F3 | 2.512 | 1 | 0.206 | 1.31 | 1.21 |

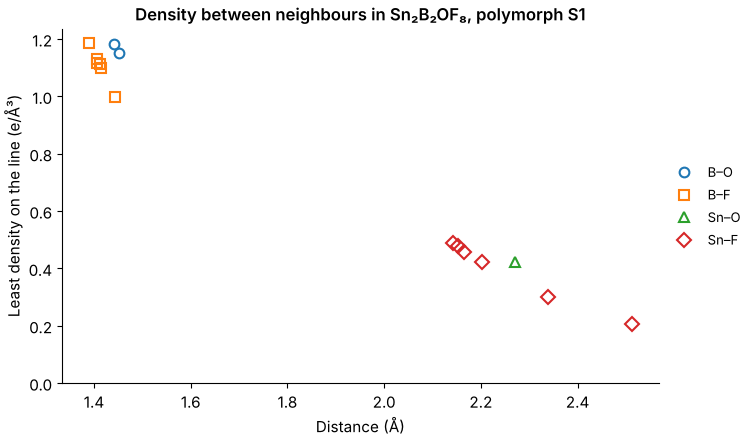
The least electron density on the straight line between each pair of neighbours, against their distance.

This is the density in e/Å³ along the densest contact of each pair of elements, against the share of the way from the first atom to the second.

| Share | B–O, 1.44 Å | B–F, 1.39 Å | Sn–O, 2.27 Å | Sn–F, 2.14 Å |
| --- | --- | --- | --- | --- |
| 0.15 | 9.9 | 11.3 | 28 | 30.3 |
| 0.20 | 3.36 | 3.84 | 16.8 | 19.3 |
| 0.25 | 1.61 | 1.76 | 7.78 | 9.79 |
| 0.30 | 1.21 | 1.24 | 3.34 | 4.44 |
| 0.35 | 1.2 | 1.2 | 1.51 | 2.03 |
| 0.40 | 1.33 | 1.34 | 0.778 | 1.02 |
| 0.45 | 1.52 | 1.59 | 0.501 | 0.623 |
| 0.50 | 1.8 | 1.94 | 0.422 | 0.494 |
| 0.55 | 2.18 | 2.44 | 0.46 | 0.519 |
| 0.60 | 2.7 | 3.15 | 0.601 | 0.678 |
| 0.65 | 3.4 | 4.17 | 0.89 | 1.03 |
| 0.70 | 4.3 | 5.6 | 1.42 | 1.72 |
| 0.75 | 5.39 | 7.47 | 2.33 | 2.95 |
| 0.80 | 6.71 | 9.74 | 3.79 | 5.12 |
| 0.85 | 10.2 | 13.7 | 5.85 | 8.5 |

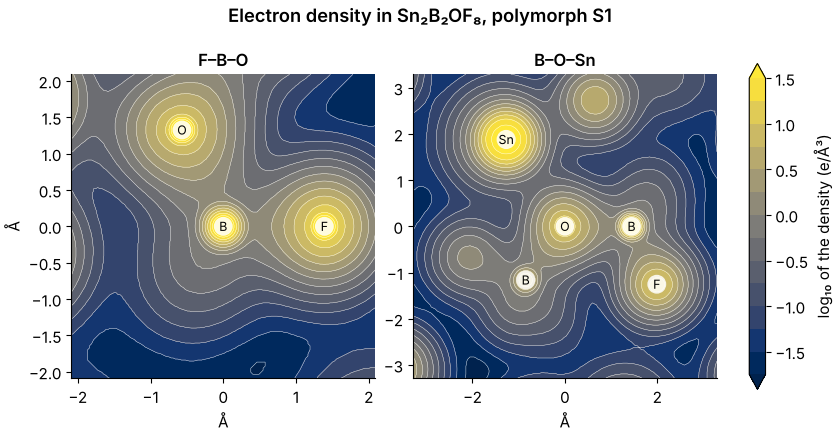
The density of all electrons in planes through F–B–O and B–O–Sn, with contours a quarter of a decade apart. Atoms within 0.35 Å of a plane are labelled.

The electron localisation function, ELF, is near 1 where electrons pair, 0.5 in a uniform gas, and near 0 between closed shells. It was found from the smooth valence orbitals on a grid of 28×40×40 points, so it is only qualitative near a nucleus, and means nothing inside the cores. These are its values along the same lines.

| Share | B–O | B–F | Sn–O | Sn–F |
| --- | --- | --- | --- | --- |
| 0.25 | 0.44 | 0.34 | 0.07 | 0.04 |
| 0.30 | 0.67 | 0.56 | 0.15 | 0.12 |
| 0.35 | 0.80 | 0.72 | 0.23 | 0.19 |
| 0.40 | 0.86 | 0.81 | 0.24 | 0.23 |
| 0.45 | 0.89 | 0.84 | 0.19 | 0.19 |
| 0.50 | 0.90 | 0.85 | 0.19 | 0.17 |
| 0.55 | 0.89 | 0.85 | 0.34 | 0.24 |
| 0.60 | 0.88 | 0.84 | 0.58 | 0.46 |
| 0.65 | 0.85 | 0.81 | 0.78 | 0.69 |
| 0.70 | 0.79 | 0.76 | 0.85 | 0.80 |
| 0.75 | 0.70 | 0.68 | 0.86 | 0.82 |

| Pair | Mean ELF where the density is least |
| --- | --- |
| B–O | 0.73 |
| B–F | 0.63 |
| Sn–O | 0.19 |
| Sn–F | 0.14 |

Only the outer shell of B counts in this ELF, which raises it beside that element even where a bond is ionic. A high value there doesn't show covalent bonding.

Its maxima above 0.6 that lie over 0.45 Å from every nucleus mark bonding pairs, lone pairs, or the closed outer shell of an anion or a cation. One this close to a heavy atom can lie inside its core. In a void with almost no density the function is unreliable. Those over 0.5 Å beyond the nearest atom's covalent radius aren't listed. This is the highest beside each site.

| Nearest site | ELF | Fractional position | Distance (Å) | Next nearest | Its distance (Å) |
| --- | --- | --- | --- | --- | --- |
| O | 0.90 | 0.107 0.675 0.075 | 0.72 | B1 | 0.73 |
| F3 | 0.86 | 0.607 0.450 0.025 | 0.57 | B2 | 1.69 |
| F2 | 0.86 | 0.607 0.775 0.175 | 0.54 | B1 | 1.80 |
| F7 | 0.86 | 0.321 0.500 0.250 | 0.56 | B1 | 1.71 |
| F5 | 0.86 | 0.000 0.225 0.775 | 0.54 | B2 | 1.68 |
| F8 | 0.86 | 0.429 0.325 0.550 | 0.55 | B2 | 1.75 |
| F4 | 0.86 | 0.214 0.950 0.450 | 0.58 | B1 | 1.75 |
| F6 | 0.85 | 0.214 0.150 0.025 | 0.53 | Sn2 | 2.22 |
| F1 | 0.85 | 0.536 0.825 0.850 | 0.52 | Sn2 | 2.34 |
| B2 | 0.84 | 0.643 0.400 0.725 | 0.67 | F8 | 0.74 |
| Sn2 | 0.80 | 0.000 0.625 0.525 | 1.44 | F7 | 2.26 |
| Sn1 | 0.74 | 0.000 0.350 0.450 | 1.42 | F8 | 2.19 |

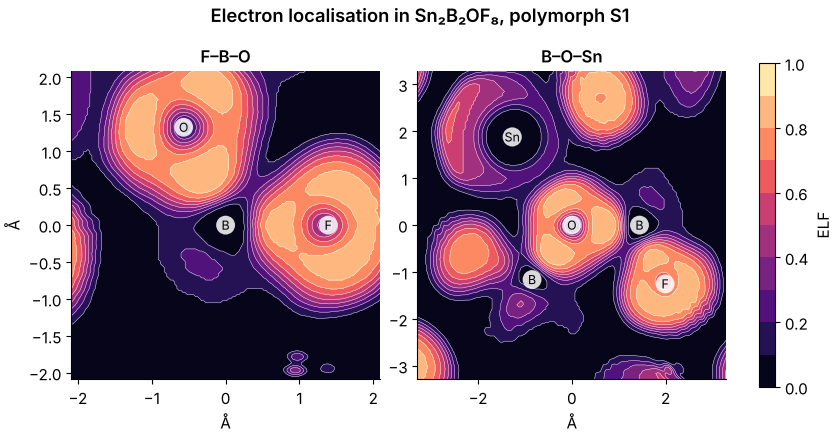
The electron localisation function of the valence electrons in planes through F–B–O and B–O–Sn. Atoms within 0.35 Å of a plane are labelled, and values inside their cores mean nothing. Any specks or ragged edges where the density is low are numerical noise.

VASP averages an electron's electrostatic energy in the smooth density over a small sphere round each nucleus. Between atoms of one element, a lower energy tends to bind the core electrons more tightly. It isn't a core level, which also feels exchange and correlation, and the true shape of the atom's own shells inside its sphere. So calculated core levels can split by more or less. These are VASP's values in eV, with the atoms in order of atomic number.

```
 average (electrostatic) potential at core
       1 -32.3363       2 -32.3482       3-122.0976       4-120.4477       5-120.7312
       6-120.5347       7-120.2405       8-120.3259       9-120.2476      10-120.2751
      11-120.3574      12 -83.7594      13 -83.5402
```

| Site | Energy at the core (eV) | Below the element's mean (eV) | Madelung potential of the Bader charges (V) | Of the nominal charges (V) |
| --- | --- | --- | --- | --- |
| Sn1 | -83.759 | +0.11 | -15.47 | -18.63 |
| Sn2 | -83.540 | -0.11 | -14.95 | -18.58 |
| B1 | -32.336 | -0.01 | -32.42 | -39.10 |
| B2 | -32.348 | +0.01 | -32.23 | -38.83 |
| O | -122.098 | 0.00 | +26.06 | +32.30 |
| F1 | -120.448 | +0.05 | +7.62 | +9.50 |
| F2 | -120.731 | +0.34 | +12.64 | +15.02 |
| F3 | -120.535 | +0.14 | +13.05 | +15.50 |
| F4 | -120.240 | -0.15 | +12.81 | +15.21 |
| F5 | -120.326 | -0.07 | +12.93 | +15.36 |
| F6 | -120.248 | -0.15 | +7.37 | +9.21 |
| F7 | -120.275 | -0.12 | +13.69 | +16.28 |
| F8 | -120.357 | -0.04 | +13.09 | +15.55 |

The Madelung potentials are Ewald sums over point charges at the other nuclei. A higher one binds electrons more tightly, but it leaves out the atom's own charge and the shapes of its neighbours, so it need not follow small shifts. Their energy, E = ½ Σ qV, is -12.72 eV per atom with the Bader charges and -18.63 with the nominal ones.

## Thermal expansion and heat capacity of polymorph S1

The phonons here are calculated in the learned interatomic potential that was used for the structure search.

A harmonic crystal doesn't expand. A real one does because its frequencies change with strain, so that straining it can lower the phonons' free energy at the cost of some elastic energy. Two routes are taken. The first expands to first order about the static structure, which gives every direction. The second finds the least of the free energy over several volumes, which also gives the bulk modulus against temperature, but it keeps the static shape of the cell at each volume. Neither includes the change of frequency that the phonons' own amplitudes bring.

### Polymorph S1

The structure (P1, 13 atoms) was taken from DFT and relaxed again in the learned potential, since phonons need a structure at rest in the forces that are used. Its volume went from 12.751 to 13.354 Å³ per atom, a change of 4.7%, and the furthest that an atom moved within the cell was 0.115 Å. The conventional cell is then a = 4.750, b = 6.577 and c = 6.738 Å, with α = 112.5°, β = 110.4° and γ = 97.5°.

The force constants come from moving each of the 13 atoms of the primitive cell by ±0.02 Å along three axes, in a supercell of 2470 atoms. On a mesh of 14×10×10 wave vectors, which avoids Γ, the frequencies reach 37.04 THz and average 12.18 THz. As interpolated, the lowest is imaginary, at 0.26i THz, and the 0.02% of the modes that are imaginary or under 0.1 THz are left out of every sum.

The softest interpolated modes were calculated again in supercells that hold their wave vectors, which are given in the conventional cell's reciprocal axes.

| q | Atoms in the supercell | Lowest mode as interpolated (THz) | Calculated directly (THz) |
| --- | --- | --- | --- |
| (−1/15, 1/15, 1/15) | 195 | 0.30i | 0.27 |
| (0, 1/8, −1/8) | 104 | 0.08i | 0.33 |

The mesh's modes are spread as follows, per atom of the crystal. Each mode is divided among the elements by their shares of its kinetic energy.

| Frequency (THz) | All | B | O | F | Sn |
| --- | --- | --- | --- | --- | --- |
| 0.00 to 1.23 | 0.1174 | 0.0042 | 0.0033 | 0.0359 | 0.0740 |
| 1.23 to 2.47 | 0.3186 | 0.0154 | 0.0085 | 0.1592 | 0.1355 |
| 2.47 to 3.70 | 0.3634 | 0.0112 | 0.0192 | 0.2279 | 0.1050 |
| 3.70 to 4.94 | 0.2059 | 0.0050 | 0.0080 | 0.1186 | 0.0743 |
| 4.94 to 6.17 | 0.1854 | 0.0052 | 0.0082 | 0.1551 | 0.0169 |
| 6.17 to 7.41 | 0.1162 | 0.0028 | 0.0034 | 0.0973 | 0.0127 |
| 7.41 to 8.64 | 0.0774 | 0.0007 | 0.0001 | 0.0609 | 0.0156 |
| 8.64 to 9.88 | 0.2960 | 0.0077 | 0.0008 | 0.2727 | 0.0149 |
| 9.88 to 11.11 | 0.0513 | 0.0004 | 0.0003 | 0.0486 | 0.0021 |
| 11.11 to 12.35 | 0.1280 | 0.0011 | 0.0186 | 0.1046 | 0.0037 |
| 12.35 to 13.58 | 0.0792 | 0.0020 | 0.0044 | 0.0684 | 0.0045 |
| 13.58 to 14.82 | 0.1377 | 0.0103 | 0.0077 | 0.1187 | 0.0010 |
| 14.82 to 16.05 | 0.0769 | 0.0061 | 0.0003 | 0.0703 | 0.0002 |
| 16.05 to 17.29 | 0.0769 | 0.0029 | 0.0259 | 0.0481 | 0.0001 |
| 17.29 to 18.52 | 0.0769 | 0.0130 | 0.0129 | 0.0509 | 0.0001 |
| 18.52 to 19.75 | 0.0769 | 0.0047 | 0.0191 | 0.0530 | 0.0002 |
| 22.22 to 23.46 | 0.0769 | 0.0021 | 0.0302 | 0.0446 | 0.0001 |
| 23.46 to 24.69 | 0.0674 | 0.0176 | 0.0115 | 0.0382 | 0.0000 |
| 24.69 to 25.93 | 0.0096 | 0.0022 | 0.0020 | 0.0054 | 0.0000 |
| 28.40 to 29.63 | 0.0662 | 0.0518 | 0.0025 | 0.0118 | 0.0001 |
| 29.63 to 30.87 | 0.0108 | 0.0085 | 0.0003 | 0.0019 | 0.0000 |
| 30.87 to 32.10 | 0.1649 | 0.1171 | 0.0255 | 0.0222 | 0.0001 |
| 32.10 to 33.34 | 0.1276 | 0.0978 | 0.0112 | 0.0185 | 0.0001 |
| 33.34 to 34.57 | 0.0375 | 0.0287 | 0.0035 | 0.0053 | 0.0000 |
| 34.57 to 35.81 | 0.0444 | 0.0351 | 0.0027 | 0.0065 | 0.0000 |
| 35.81 to 37.04 | 0.0102 | 0.0081 | 0.0006 | 0.0015 | 0.0000 |

#### Heat capacity and entropy

With x = hν/kT, a mode adds k·x²eˣ/(eˣ − 1)² to the heat capacity, k[x/(eˣ − 1) − ln(1 − e⁻ˣ)] to the entropy, and hν/2 + kT ln(1 − e⁻ˣ) to the free energy. These are averaged over the mesh, and given per atom. The mean square frequency is 255.15 THz², which corresponds to a Debye temperature of (h/k)·√(5⟨ν²⟩/3) = 990 K.

| T (K) | Free energy (meV) | Energy (meV) | Entropy (k) | Cv (k) | Cv (J/(g K)) |
| --- | --- | --- | --- | --- | --- |
| 0 | 75.58 | 75.58 | 0.0000 | 0.0000 | 0.0000 |
| 30 | 75.44 | 75.88 | 0.1694 | 0.3328 | 0.0842 |
| 40 | 75.25 | 76.24 | 0.2875 | 0.4936 | 0.1249 |
| 50 | 74.95 | 76.73 | 0.4134 | 0.6368 | 0.1612 |
| 75 | 73.71 | 78.43 | 0.7293 | 0.9283 | 0.2350 |
| 100 | 71.82 | 80.69 | 1.0294 | 1.1613 | 0.2939 |
| 125 | 69.29 | 83.40 | 1.3101 | 1.3571 | 0.3435 |
| 150 | 66.18 | 86.51 | 1.5727 | 1.5241 | 0.3858 |
| 200 | 58.36 | 93.69 | 2.0498 | 1.7927 | 0.4538 |
| 250 | 48.60 | 101.87 | 2.4730 | 1.9999 | 0.5062 |
| 300 | 37.11 | 110.86 | 2.8527 | 2.1649 | 0.5480 |
| 350 | 24.07 | 120.48 | 3.1968 | 2.2979 | 0.5816 |
| 400 | 9.61 | 130.62 | 3.5109 | 2.4057 | 0.6089 |
| 450 | −6.15 | 141.18 | 3.7995 | 2.4932 | 0.6311 |
| 500 | −23.10 | 152.09 | 4.0660 | 2.5647 | 0.6492 |
| 600 | −60.25 | 174.68 | 4.5437 | 2.6716 | 0.6762 |
| 700 | −101.24 | 198.04 | 4.9614 | 2.7454 | 0.6949 |
| 800 | −145.62 | 221.93 | 5.3316 | 2.7977 | 0.7081 |
| 900 | −193.02 | 246.21 | 5.6634 | 2.8359 | 0.7178 |
| 1000 | −243.14 | 270.78 | 5.9638 | 2.8644 | 0.7250 |

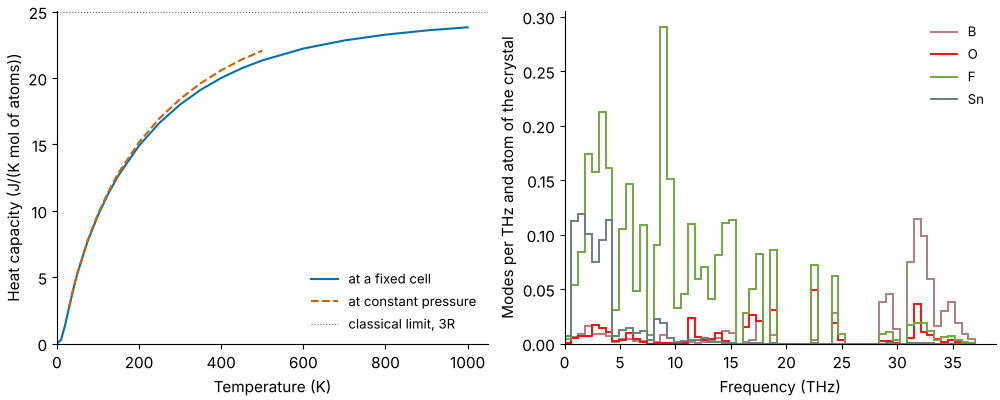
The lattice's heat capacity in S1 (left), and the density of the phonons from which it comes, divided among the elements by their shares of each mode's kinetic energy (right). The curve at constant pressure ends before the strain from warming passes 1.7% in the mean or 3% in one direction.

#### Stiffness

The cell was strained by ±0.6% in each of the six Voigt directions, with shears as engineering strains, and its atoms were relaxed each time. x, y and z are the Cartesian axes in which the conventional cell's unit vectors are a = (1.000, 0.000, −0.001), b = (−0.130, 0.992, 0.000), c = (−0.348, −0.432, 0.832). Stresses are in GPa, and positive in tension.

| Strain | xx | yy | zz | yz | xz | xy | Energy (meV/atom) | Largest shift (Å) |
| --- | --- | --- | --- | --- | --- | --- | --- | --- |
| +xx | 0.161 | 0.056 | 0.029 | −0.010 | 0.004 | 0.037 | 0.041 | 0.015 |
| −xx | −0.171 | −0.058 | −0.031 | 0.009 | −0.006 | −0.039 | 0.043 | 0.015 |
| +yy | 0.053 | 0.353 | 0.114 | −0.054 | −0.004 | 0.033 | 0.090 | 0.015 |
| −yy | −0.061 | −0.384 | −0.121 | 0.058 | 0.005 | −0.036 | 0.095 | 0.015 |
| +zz | 0.028 | 0.114 | 0.162 | −0.023 | 0.006 | −0.002 | 0.041 | 0.013 |
| −zz | −0.032 | −0.122 | −0.176 | 0.024 | −0.008 | 0.002 | 0.043 | 0.013 |
| +yz | −0.011 | −0.058 | −0.026 | 0.109 | −0.004 | 0.005 | 0.027 | 0.007 |
| −yz | 0.009 | 0.054 | 0.021 | −0.109 | 0.003 | −0.005 | 0.027 | 0.007 |
| +xz | 0.004 | −0.005 | 0.005 | −0.004 | 0.060 | −0.013 | 0.015 | 0.008 |
| −xz | −0.006 | 0.003 | −0.009 | 0.004 | −0.060 | 0.013 | 0.015 | 0.008 |
| +xy | 0.038 | 0.032 | −0.003 | 0.005 | −0.013 | 0.062 | 0.016 | 0.009 |
| −xy | −0.038 | −0.037 | 0.002 | −0.005 | 0.013 | −0.064 | 0.016 | 0.009 |

Each column of the stiffness is the difference between two such stresses over 0.012. So C₁₁ = (0.161 − (−0.171))/0.012 = 27.6 GPa. Making the matrix symmetric and giving it the relaxed structure's symmetry changes no entry by more than 0.1 GPa.

| C (GPa) | xx | yy | zz | yz | xz | xy |
| --- | --- | --- | --- | --- | --- | --- |
| xx | 27.6 | 9.5 | 5.0 | −1.6 | 0.9 | 6.3 |
| yy | 9.5 | 61.4 | 19.6 | −9.3 | −0.7 | 5.8 |
| zz | 5.0 | 19.6 | 28.2 | −3.9 | 1.1 | −0.4 |
| yz | −1.6 | −9.3 | −3.9 | 18.2 | −0.6 | 0.8 |
| xz | 0.9 | −0.7 | 1.1 | −0.6 | 10.1 | −2.2 |
| xy | 6.3 | 5.8 | −0.4 | 0.8 | −2.2 | 10.5 |

Its least eigenvalue is 6.4 GPa, so it resists every strain. Its inverse is the compliance S, and one over the sum of S's upper left nine entries is the static bulk modulus under even pressure, 14.3 GPa.

#### Grüneisen parameters

The force constants were calculated again in each of the twelve strained cells. A mode with eigenvector e and angular frequency ω then has γᵢ = −⟨e|∂D/∂εᵢ|e⟩/(2ω²) = −∂ln ω/∂εᵢ, where D is the dynamical matrix, and its volume parameter is the mean of γ along x, y and z. The optical modes at Γ are these. Modes within 0.005 THz share their mean. No separate long-range electric term is added to the phonons, so the splitting of longitudinal from transverse optical modes is missing at Γ and rough near it.

| Mode | THz | Mostly | γ xx | γ yy | γ zz | γ volume |
| --- | --- | --- | --- | --- | --- | --- |
| 4 | 1.83 | F 69% | 0.25 | 4.73 | 0.35 | 1.78 |
| 5 | 2.10 | F 59% | 0.04 | 3.88 | −0.16 | 1.25 |
| 6 | 2.12 | F 50% | 0.94 | 2.48 | 1.68 | 1.70 |
| 7 | 2.71 | F 61% | −0.14 | 1.37 | 1.18 | 0.80 |
| 8 | 2.98 | F 51% | 0.68 | 0.13 | 1.09 | 0.64 |
| 9 | 3.19 | F 71% | 0.45 | 2.40 | 0.20 | 1.02 |
| 10 | 3.24 | Sn 58% | −0.73 | 0.26 | 0.50 | 0.01 |
| 11 | 3.56 | F 83% | 1.08 | 2.70 | 1.95 | 1.91 |
| 12 | 3.78 | F 56% | −0.17 | 1.50 | 0.38 | 0.57 |
| 13 | 4.19 | F 52% | 1.22 | 1.10 | 0.24 | 0.86 |
| 14 | 4.75 | F 75% | −0.28 | −0.24 | −0.09 | −0.20 |
| 15 | 5.54 | F 77% | 0.57 | 0.11 | 0.11 | 0.26 |
| 16 | 5.88 | F 93% | 0.61 | 1.89 | 0.24 | 0.91 |
| 17 | 6.79 | F 86% | 0.60 | 1.20 | 0.03 | 0.61 |
| 18 | 7.96 | F 73% | −1.04 | −0.26 | 0.05 | −0.41 |
| 19 | 8.82 | F 96% | 0.40 | 0.55 | 0.27 | 0.40 |
| 20 | 9.22 | F 94% | 0.11 | 0.46 | 0.38 | 0.32 |
| 21 | 9.39 | F 95% | 0.20 | 0.33 | 0.17 | 0.23 |
| 22 | 9.77 | F 94% | 0.27 | 0.17 | 0.05 | 0.16 |
| 23 | 10.44 | F 96% | −0.10 | 0.61 | 0.22 | 0.24 |
| 24 | 11.67 | F 75% | −0.17 | 0.25 | 0.06 | 0.05 |
| 25 | 11.92 | F 89% | −0.60 | 0.06 | −0.27 | −0.27 |
| 26 | 13.80 | F 84% | 0.20 | −0.01 | 0.03 | 0.07 |
| 27 | 14.52 | F 88% | 0.38 | 0.12 | 0.01 | 0.17 |
| 28 | 14.96 | F 92% | 0.00 | 0.27 | 0.09 | 0.12 |
| 29 | 16.59 | F 62% | −0.05 | 0.26 | 0.11 | 0.11 |
| 30 | 17.57 | F 66% | 0.04 | 0.02 | −0.03 | 0.01 |
| 31 | 18.95 | F 68% | 0.33 | 0.09 | 0.02 | 0.15 |
| 32 | 22.50 | F 59% | 0.04 | 0.22 | 0.12 | 0.13 |
| 33 | 24.33 | F 56% | 0.29 | 0.22 | 0.06 | 0.19 |
| 34 | 28.55 | B 79% | 0.29 | 0.32 | 0.14 | 0.25 |
| 35 | 30.90 | B 78% | −0.07 | −0.34 | −0.05 | −0.15 |
| 36 | 31.65 | B 52% | 0.09 | 0.48 | 0.22 | 0.26 |
| 37 | 32.04 | B 80% | 0.01 | 0.25 | 0.07 | 0.11 |
| 38 | 32.49 | B 80% | 0.05 | −0.01 | 0.14 | 0.06 |
| 39 | 34.24 | B 81% | −0.09 | −0.08 | −0.09 | −0.09 |

Over the whole mesh, with the branches numbered by frequency at each wave vector:

| Branch | Range (THz) | Mean γ | Its standard deviation | Heat capacity at 300 K (k) | Mostly |
| --- | --- | --- | --- | --- | --- |
| 1 | 0.26i to 1.34 | 2.44 | 1.49 | 0.991 | Sn 63% |
| 2 | 0.22 to 1.70 | 2.28 | 0.60 | 0.997 | Sn 63% |
| 3 | 0.34 to 1.83 | 2.51 | 0.59 | 0.995 | Sn 58% |
| 4 | 1.67 to 2.13 | 2.10 | 0.39 | 0.992 | F 59% |
| 5 | 1.91 to 2.35 | 1.77 | 0.26 | 0.990 | F 65% |
| 6 | 2.19 to 2.66 | 1.58 | 0.30 | 0.988 | F 50% |
| 7 | 2.52 to 2.98 | 0.91 | 0.35 | 0.983 | F 63% |
| 8 | 2.86 to 3.21 | 1.02 | 0.29 | 0.980 | F 65% |
| 9 | 3.12 to 3.38 | 1.28 | 0.32 | 0.978 | F 73% |
| 10 | 3.25 to 3.76 | 0.98 | 0.31 | 0.974 | F 64% |
| 11 | 3.47 to 3.99 | 0.61 | 0.39 | 0.971 | Sn 53% |
| 12 | 3.74 to 4.14 | 0.91 | 0.24 | 0.967 | F 58% |
| 13 | 4.10 to 4.48 | 1.01 | 0.12 | 0.962 | F 64% |
| 14 | 4.77 to 5.58 | 0.17 | 0.13 | 0.944 | F 84% |
| 15 | 5.47 to 5.91 | 0.41 | 0.18 | 0.935 | F 82% |
| 16 | 5.89 to 6.68 | 0.57 | 0.17 | 0.922 | F 80% |
| 17 | 6.81 to 7.58 | 0.66 | 0.08 | 0.902 | F 88% |
| 18 | 7.96 to 8.64 | −0.01 | 0.19 | 0.862 | F 79% |
| 19 | 8.78 to 8.90 | 0.35 | 0.04 | 0.849 | F 91% |
| 20 | 8.91 to 9.26 | 0.30 | 0.06 | 0.842 | F 91% |
| 21 | 9.05 to 9.58 | 0.27 | 0.07 | 0.836 | F 92% |
| 22 | 9.52 to 9.98 | 0.19 | 0.04 | 0.821 | F 94% |
| 23 | 10.41 to 11.63 | 0.02 | 0.10 | 0.778 | F 90% |
| 24 | 11.53 to 12.19 | 0.01 | 0.08 | 0.751 | F 79% |
| 25 | 11.97 to 13.30 | −0.13 | 0.06 | 0.719 | F 88% |
| 26 | 13.52 to 13.99 | 0.08 | 0.03 | 0.682 | F 83% |
| 27 | 14.31 to 14.64 | 0.12 | 0.03 | 0.652 | F 89% |
| 28 | 14.82 to 15.23 | 0.14 | 0.01 | 0.634 | F 91% |
| 29 | 16.57 to 16.78 | 0.10 | 0.01 | 0.570 | F 62% |
| 30 | 17.54 to 17.77 | 0.02 | 0.01 | 0.535 | F 66% |
| 31 | 18.72 to 19.00 | 0.13 | 0.01 | 0.493 | F 69% |
| 32 | 22.40 to 22.66 | 0.11 | 0.01 | 0.374 | F 58% |
| 33 | 24.32 to 25.05 | 0.17 | 0.02 | 0.317 | F 57% |
| 34 | 28.57 to 29.97 | 0.25 | 0.01 | 0.209 | B 78% |
| 35 | 30.90 to 31.63 | −0.06 | 0.09 | 0.170 | B 76% |
| 36 | 31.58 to 32.07 | 0.23 | 0.08 | 0.162 | B 64% |
| 37 | 31.94 to 32.53 | 0.08 | 0.08 | 0.155 | B 77% |
| 38 | 32.50 to 34.42 | 0.04 | 0.08 | 0.143 | B 75% |
| 39 | 34.12 to 37.04 | −0.03 | 0.04 | 0.117 | B 79% |

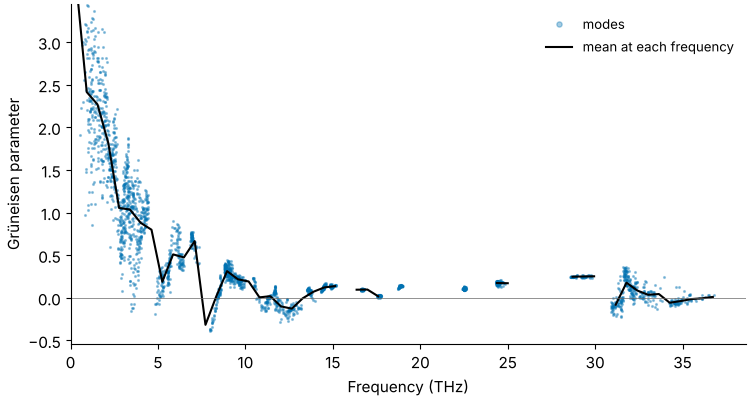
The volume Grüneisen parameters of 2,500 modes of S1 picked at random from the mesh, of which 9 lie outside the plot. A positive one softens as the crystal swells. Modes with a negative one hold 8.1% of the heat capacity at 300 K.

#### Expansion to first order

Warming at a fixed cell builds up a thermal pressure, positive in compression, whose slope with temperature is Σ c·γᵢ/V over the modes, where c is a mode's heat capacity. Letting the cell yield turns that into α = S·Σ c·γ/V. At 300 K, Cv = 2.1649 k per atom and V = 13.354 Å³ per atom, so Cv/V = 2.2382 MPa/K.

| Direction | γ, weighted by heat capacity | Thermal pressure's slope (MPa/K) | α (10⁻⁶/K) |
| --- | --- | --- | --- |
| xx | 0.510 | 1.141 | 32.93 |
| yy | 1.153 | 2.581 | 32.28 |
| zz | 0.702 | 1.572 | 31.62 |
| yz | −0.034 | −0.075 | 22.39 |
| xz | −0.118 | −0.263 | −34.80 |
| xy | 0.089 | 0.199 | −26.57 |

The first three add up to a volume coefficient of 96.8×10⁻⁶/K, and the shears are engineering strains. The tensor's principal values are 14.7, 21.7, 60.4×10⁻⁶/K. Zero-point motion alone swells the static cell by 0.88% in volume. The heat capacity at constant pressure adds T·V·α·C·α, which is 0.0501 k per atom at 300 K.

| T (K) | γ = αBV/Cv | α along a (10⁻⁶/K) | along b | along c | α volume | Volume over the static one (%) | Cp (J/(K mol of atoms)) |
| --- | --- | --- | --- | --- | --- | --- | --- |
| 30 | 1.609 | 10.09 | 8.14 | 18.09 | 38.60 | 0.922 | 2.774 |
| 40 | 1.437 | 14.43 | 12.95 | 22.35 | 51.11 | 0.967 | 4.119 |
| 50 | 1.316 | 18.01 | 16.83 | 24.94 | 60.39 | 1.023 | 5.321 |
| 75 | 1.116 | 24.04 | 23.33 | 27.88 | 74.67 | 1.194 | 7.779 |
| 100 | 0.984 | 27.35 | 27.22 | 28.88 | 82.31 | 1.391 | 9.754 |
| 125 | 0.888 | 29.24 | 29.76 | 29.28 | 86.88 | 1.603 | 11.422 |
| 150 | 0.818 | 30.41 | 31.52 | 29.48 | 89.85 | 1.824 | 12.850 |
| 200 | 0.723 | 31.73 | 33.70 | 29.68 | 93.41 | 2.284 | 15.162 |
| 250 | 0.662 | 32.48 | 34.94 | 29.83 | 95.48 | 2.756 | 16.966 |
| 300 | 0.621 | 32.95 | 35.71 | 29.96 | 96.83 | 3.237 | 18.417 |
| 350 | 0.591 | 33.29 | 36.22 | 30.07 | 97.79 | 3.724 | 19.602 |
| 400 | 0.568 | 33.52 | 36.57 | 30.17 | 98.49 | 4.215 | 20.578 |
| 450 | 0.551 | 33.70 | 36.82 | 30.26 | 99.02 | 4.709 | 21.386 |
| 500 | 0.538 | 33.83 | 37.00 | 30.33 | 99.43 | 5.205 | 22.059 |

Under 30 K the mesh is too coarse for the few modes that count. By 600 K the strain from warming has passed 1.7% in the mean or 3% in one direction, and a theory of first order gives no value.

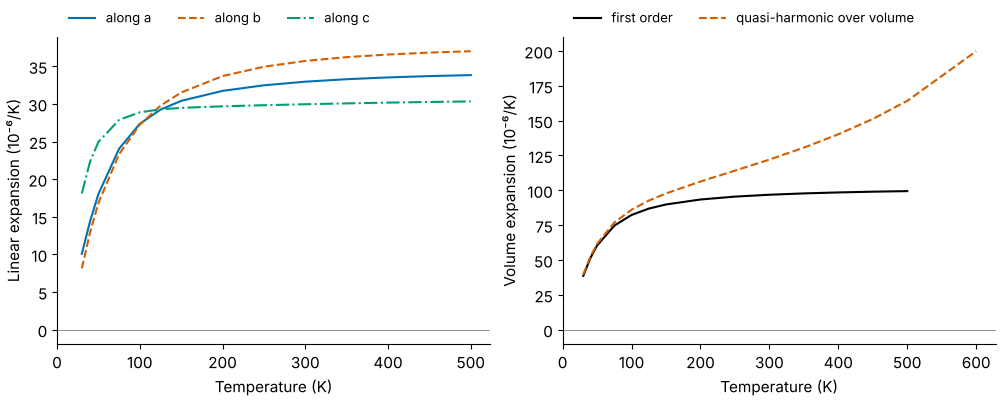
The coefficients of thermal expansion of S1, along the conventional cell's axes to first order (left) and of its volume (right). The first-order curves end before the strain from warming passes 1.7% in the mean or 3% in one direction. The quasi-harmonic curve ends where its least free energy leaves the volumes in the fit, or at 1,000 K.

#### The quasi-harmonic approximation over volume

At each of these volumes the cell's shape and the atoms were relaxed in the static potential, and the phonons were calculated again. Energies are in meV per atom, the static one being measured from the static minimum.

| Change (%) | Volume (Å³/atom) | Static energy | Static pressure (GPa) | Lowest mode (THz) | Mean (THz) | Phonons' free energy at 0 K | 300 K | 600 K | 900 K | In the fit |
| --- | --- | --- | --- | --- | --- | --- | --- | --- | --- | --- |
| −3.5 | 12.887 | 0.79 | 0.576 | 0.23i | 12.254 | 76.02 | 38.74 | −57.13 | −188.38 | no |
| −2.0 | 13.087 | 0.25 | 0.305 | 0.25i | 12.214 | 75.77 | 37.77 | −58.99 | −191.15 | yes |
| −1.0 | 13.221 | 0.06 | 0.151 | 0.24i | 12.199 | 75.67 | 37.45 | −59.60 | −192.06 | yes |
| 0.0 | 13.354 | 0.00 | 0.000 | 0.23i | 12.183 | 75.58 | 37.11 | −60.25 | −193.02 | yes |
| 1.0 | 13.488 | 0.06 | −0.138 | 0.25i | 12.166 | 75.47 | 36.69 | −61.05 | −194.21 | yes |
| 2.0 | 13.621 | 0.23 | −0.264 | 0.27i | 12.149 | 75.37 | 36.31 | −61.77 | −195.27 | yes |
| 3.5 | 13.822 | 0.67 | −0.434 | 0.27i | 12.127 | 75.23 | 35.76 | −62.84 | −196.87 | yes |
| 5.0 | 14.022 | 1.30 | −0.582 | 0.27i | 12.106 | 75.10 | 35.23 | −63.86 | −198.38 | yes |
| 7.0 | 14.289 | 2.42 | −0.749 | 0.29i | 12.081 | 74.94 | 34.53 | −65.21 | −200.40 | yes |
| 9.5 | 14.623 | 4.15 | −0.908 | 0.28i | 12.051 | 74.76 | 33.59 | −67.04 | −203.12 | yes |

Modes that are imaginary or under 0.1 THz are left out of the sums, and take their entropy with them. So the fit uses the longest run of volumes round the static one in which a real lowest mode keeps a third of its frequency, the share that is left out changes by under 0.05%, the cell relaxed, and the results lie on smooth curves.

The static energy is fitted by a third-order Birch–Murnaghan curve, which gives the calculated pressures within 0.01 GPa, and the phonons' free energy by a parabola, which misses it at 300 K by at most 0.046 meV per atom. Their sum F is least at the equilibrium volume. There B = V·∂²F/∂V², α = (∂s/∂V)/B with s the entropy, and Cp = Cv + T·V·B·α².

| T (K) | Volume (Å³/atom) | B (GPa) | α volume (10⁻⁶/K) | The same to first order | Cp (J/(K mol of atoms)) |
| --- | --- | --- | --- | --- | --- |
| 0 | 13.4672 | 13.9 | 0.0 | 0.0 | 0.000 |
| 50 | 13.4879 | 13.6 | 61.5 | 60.4 | 5.363 |
| 75 | 13.5113 | 13.4 | 76.8 | 74.7 | 7.808 |
| 100 | 13.5389 | 13.1 | 86.1 | 82.3 | 9.772 |
| 125 | 13.5693 | 12.9 | 92.6 | 86.9 | 11.430 |
| 150 | 13.6015 | 12.6 | 97.8 | 89.9 | 12.850 |
| 200 | 13.6714 | 12.1 | 106.3 | 93.4 | 15.156 |
| 250 | 13.7470 | 11.5 | 114.1 | 95.5 | 16.963 |
| 300 | 13.8280 | 10.9 | 122.0 | 96.8 | 18.429 |
| 350 | 13.9160 | 10.3 | 130.6 | 97.8 | 19.644 |
| 400 | 14.0104 | 9.7 | 140.2 | 98.5 | 20.665 |
| 450 | 14.1125 | 9.0 | 151.2 | 99.0 | 21.539 |
| 500 | 14.2243 | 8.3 | 164.2 | 99.4 | 22.307 |
| 600 | 14.4834 | 6.9 | 199.8 | none | 23.675 |

By 700 K the least free energy has left the volumes in the fit, and no value is given.

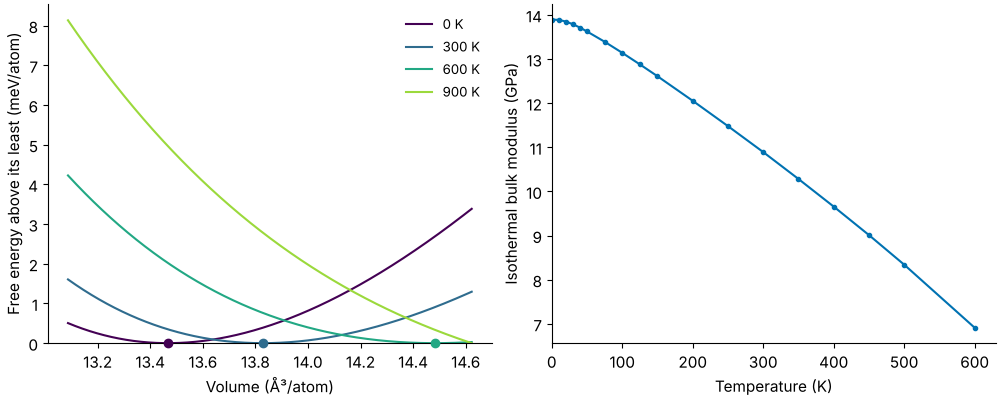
The fitted quasi-harmonic free energy of S1 against volume, each curve measured from its own lowest value, with a dot on each minimum that lies inside the range (left). The bulk modulus is the curvature at the minimum (right).

#### Error bars

The first-order calculation was repeated with a supercell of 1300 atoms, a mesh of 10×8×8 and strains of ±1.0%. Its lowest mode is 0.53i THz. At 300 K the two runs give the following.

| Run | α along a (10⁻⁶/K) | along b | along c | α volume | γ = αBV/Cv | Static B (GPa) | Cp (J/(K mol of atoms)) | Entropy (J/(K mol of atoms)) |
| --- | --- | --- | --- | --- | --- | --- | --- | --- |
| Main | 32.95 | 35.71 | 29.96 | 96.83 | 0.62 | 14.35 | 18.42 | 23.72 |
| Repeated | 27.22 | 36.69 | 31.10 | 95.82 | 0.61 | 14.31 | 18.42 | 23.70 |

The fit over volume was repeated without an outer volume.

| Fit | B (GPa) | α volume (10⁻⁶/K) |
| --- | --- | --- |
| All volumes | 10.89 | 122.05 |
| Without the smallest | 11.09 | 120.69 |
| Without the largest | 11.10 | 118.93 |

The potential was tested against r²SCAN+rVV10 in a cell of 26 atoms of S1, at rest and with every atom moved at random by about 0.06 Å along each axis, one way and then the opposite way. The part of the forces that changes sign is harmonic, and the part that keeps its sign is anharmonic.

| Part | DFT's rms force (eV/Å) | The potential's over DFT's, by least squares | Rms miss |
| --- | --- | --- | --- |
| Harmonic | 1.5506 | 1.03 | 4% |
| Anharmonic | 0.5096 | 1.04 | 5% |

Scaling each set of constants to match DFT gives a further row. The expansion goes as the cubic constants over the square of the harmonic ones, γ as their plain ratio, B as the harmonic ones, and the entropy as −1.5R times their logarithm.

| Value | Source | Arithmetic | Change |
| --- | --- | --- | --- |
| Volume expansion, first order (10⁻⁶/K) | supercell, mesh and strain | 95.82 − 96.83 | −1.01 |
| Volume expansion, first order (10⁻⁶/K) | the two theories | 122.05 − 96.83 | 25.22 |
| Volume expansion, first order (10⁻⁶/K) | the potential against DFT | 96.83 × (1.03²/1.04 − 1) | 1.95 |
| Volume expansion, quasi-harmonic over volume (10⁻⁶/K) | the two theories | 96.83 − 122.05 | −25.22 |
| Volume expansion, quasi-harmonic over volume (10⁻⁶/K) | the fit's range | 118.93 − 122.05 | −3.12 |
| Volume expansion, quasi-harmonic over volume (10⁻⁶/K) | the potential against DFT | 122.05 × (1.03²/1.04 − 1) | 2.45 |
| Grüneisen parameter, αBV/Cv | supercell, mesh and strain | 0.61 − 0.62 | −0.01 |
| Grüneisen parameter, αBV/Cv | the two theories | 25.22 × 0.0064, which is BV/Cv in 10⁶ K | 0.16 |
| Grüneisen parameter, αBV/Cv | the potential against DFT | 0.62 × (1.03/1.04 − 1) | −0.01 |
| Cp (J/(K mol of atoms)) | supercell, mesh and strain | 18.42 − 18.42 | 0.00 |
| Cp (J/(K mol of atoms)) | the expansion's bar | 2 × 25.32/96.83 × 0.42, which is Cp − Cv | 0.22 |
| Vibrational entropy (J/(K mol of atoms)) | supercell, mesh and strain | 23.70 − 23.72 | −0.02 |
| Vibrational entropy (J/(K mol of atoms)) | the potential against DFT | 1.5R × ln 1.03 | 0.37 |
| Static bulk modulus (GPa) | supercell, mesh and strain | 14.31 − 14.35 | −0.04 |
| Static bulk modulus (GPa) | the potential against DFT | 14.35 × (1/1.03 − 1) | −0.42 |
| Bulk modulus, quasi-harmonic over volume (GPa) | the fit's range | 11.10 − 10.89 | 0.21 |
| Bulk modulus, quasi-harmonic over volume (GPa) | the potential against DFT | 10.89 × (1/1.03 − 1) | −0.32 |

A value's bar is the root of the sum of the squares of its changes, and at least one in the last place that is printed.

### The polymorph's values

| At 300 K | Value | Error bar | The bar covers |
| --- | --- | --- | --- |
| Volume expansion, first order (10⁻⁶/K) | 96.8 | ±25.3 | supercell, mesh and strain; the two theories; the potential against DFT |
| Volume expansion, quasi-harmonic over volume (10⁻⁶/K) | 122.0 | ±25.5 | the two theories; the fit's range; the potential against DFT |
| Grüneisen parameter, αBV/Cv | 0.62 | ±0.16 | supercell, mesh and strain; the two theories; the potential against DFT |
| Cp (J/(K mol of atoms)) | 18.42 | ±0.22 | supercell, mesh and strain; the expansion's bar |
| Vibrational entropy (J/(K mol of atoms)) | 23.72 | ±0.37 | supercell, mesh and strain; the potential against DFT |
| Static bulk modulus (GPa) | 14.3 | ±0.4 | supercell, mesh and strain; the potential against DFT |
| Bulk modulus, quasi-harmonic over volume (GPa) | 10.9 | ±0.4 | the fit's range; the potential against DFT |
| Cp (J/(g K)) | 0.561 | ±0.007 | supercell, mesh and strain; the expansion's bar |
| Debye temperature of the hot limit, from the mean square frequency (K) | 990 | not calculated | nothing |

The linear expansion of S1 at 300 K, to first order and in 10⁻⁶/K, is:

| Run | Along a | Along b | Along c | Least principal value | Middle | Greatest |
| --- | --- | --- | --- | --- | --- | --- |
| Main | 33.0 | 35.7 | 30.0 | 14.7 | 21.7 | 60.4 |
| Repeated with other settings | 27.2 | 36.7 | 31.1 | 13.1 | 22.6 | 60.2 |

As a test, six supercells were drawn from the harmonic phonons' own distribution of displacements, with zero-point motion. This is the rms force that the harmonic constants miss in them, as a share of the whole, at the first of 100, 300 and 600 K where it passes 40%. The test's supercell is smaller than the phonons', and has harmonic constants of its own. A large share need not shift an element's mean frequency much.

| T (K) | All atoms of S1 | B | O | F | Sn |
| --- | --- | --- | --- | --- | --- |
| 600 | 44% | 30% | 38% | 52% | 47% |

No bar covers anharmonicity beyond the quasi-harmonic level or the functional's error. The test against DFT enters only as overall ratios of the forces in a fixed cell, and strains nothing, so the potential's error can be far over these bars, most of all in the bulk modulus. With the force constants interpolated between the supercell's own wave vectors, S1 has imaginary modes down to 0.30i THz, which are left out of any sum that meets them. At q = (−1/15, 1/15, 1/15) in the conventional cell's reciprocal axes, interpolation gives 0.30i THz, and a supercell that holds that wave vector gives 0.27 THz. So that mode is an artefact of the interpolation. In S1 44% of the rms force at 600 K isn't harmonic, so its values at that temperature and above are rough. No separate long-range electric term is added to the phonons, so the splitting of longitudinal from transverse optical modes is missing at Γ and rough near it. Values above room temperature assume that the phase survives.

## Thermal conductivity of the lattice of polymorph S1

The phonons here are calculated in the learned interatomic potential that was used for the structure search.

Phonons carry heat in two ways. Each mode travels as a particle until it is scattered, which gives κ = Σ c·v·v·τ/V from its heat capacity c, group velocity v and lifetime τ. Where branches lie closer together than their widths, heat also passes between them like a wave. That second part, the coherence, comes from the terms of the Green–Kubo formula that join two different branches at one wave vector, each weighted by a Lorentzian of their difference in frequency with the sum of their widths. It is negligible in simple crystals, but its share grows with temperature, and it can dominate in large or soft cells. Both need the modes' widths, and so the cubic part of the energy.

### Polymorph S1

The structure (13 atoms in the primitive cell) is at rest in the potential, and its harmonic constants come from a supercell of 2470 atoms.

#### How anharmonic it is

Six supercells were drawn at each temperature from the harmonic phonons' own distribution of displacements, with zero-point motion and without modes under 0.3 THz. The measure is the rms of the force that the harmonic constants miss, over the rms of the whole force. The test's supercell is smaller than the phonons', and has harmonic constants of its own. Perturbation theory is taken here to be rough where that passes 0.4.

| T (K) | All atoms | B | O | F | Sn |
| --- | --- | --- | --- | --- | --- |
| 100 | 0.226 | 0.217 | 0.189 | 0.251 | 0.243 |
| 300 | 0.286 | 0.231 | 0.269 | 0.332 | 0.330 |
| 600 | 0.438 | 0.303 | 0.381 | 0.523 | 0.467 |

#### Third-order force constants

Each atom of the primitive cell was moved by ±0.03 Å along each axis, together with each atom within 5.41 Å of it, in a supercell of 130 atoms. That took 23,580 supercells. From the force F on a third atom, Φ = −[F(+,+) − F(+,−) − F(−,+) + F(−,−)]/(4h²), where h is the step. The constants were kept for the 16,597 ordered sets of three atoms, the first in the primitive cell, that all lie within that range of one another. They should not depend on the order of the three, and averaging over the orders changed them by 0.38%. They should also sum to zero over any one atom, since moving the whole crystal costs nothing. The cut-off breaks that rule slightly, and restoring it changed them by 0.48%.

#### Widths

A mode decays into two others, or merges with one, at a rate given by the golden rule, and its width is that rate over 2π. The sum runs over a mesh of 640 wave vectors, of which 324 are distinct, with tetrahedra for the conservation of energy. Natural isotopes add a width that doesn't depend on temperature. Widths here are full widths in THz, and a lifetime is τ = 1/(2π × width). These are the optical modes at Γ. The rule fails for a mode that is wider than its frequency, and overstates the isotopes' width in a flat branch. No separate long-range electric term is added to the phonons, so the splitting of longitudinal from transverse optical modes is missing at Γ and rough near it.

| Mode | THz | Width at 100 K | 300 K | 600 K | From isotopes | Lifetime at 300 K (ps) |
| --- | --- | --- | --- | --- | --- | --- |
| 4 | 1.83 | 0.0372 | 0.1269 | 0.2584 | 0.0002 | 1.25 |
| 5 | 2.10 | 0.0414 | 0.1362 | 0.2763 | 0.0003 | 1.17 |
| 6 | 2.12 | 0.0563 | 0.1894 | 0.3844 | 0.0003 | 0.839 |
| 7 | 2.71 | 0.0546 | 0.1855 | 0.3784 | 0.0002 | 0.857 |
| 8 | 2.98 | 0.0514 | 0.1812 | 0.3726 | 0.0003 | 0.877 |
| 9 | 3.19 | 0.0665 | 0.2373 | 0.4894 | 0.0002 | 0.670 |
| 10 | 3.24 | 0.0539 | 0.1771 | 0.3623 | 0.0013 | 0.893 |
| 11 | 3.56 | 0.0898 | 0.2773 | 0.5588 | 0.0002 | 0.573 |
| 12 | 3.78 | 0.0784 | 0.2591 | 0.5266 | 0.0009 | 0.612 |
| 13 | 4.19 | 0.0580 | 0.1948 | 0.3968 | 0.0023 | 0.807 |
| 14 | 4.75 | 0.0868 | 0.2785 | 0.5692 | 0.0000 | 0.571 |
| 15 | 5.54 | 0.0722 | 0.2259 | 0.4572 | 0.0004 | 0.703 |
| 16 | 5.88 | 0.1053 | 0.3162 | 0.6386 | 0.0000 | 0.503 |
| 17 | 6.79 | 0.1435 | 0.4245 | 0.8543 | 0.0000 | 0.375 |
| 18 | 7.96 | 0.1186 | 0.4146 | 0.8505 | 0.0000 | 0.384 |
| 19 | 8.82 | 0.0603 | 0.1734 | 0.3514 | 0.0007 | 0.914 |
| 20 | 9.22 | 0.0661 | 0.2042 | 0.4251 | 0.0003 | 0.778 |
| 21 | 9.39 | 0.0580 | 0.1801 | 0.3702 | 0.0002 | 0.883 |
| 22 | 9.77 | 0.1819 | 0.5433 | 1.1024 | 0.0001 | 0.293 |
| 23 | 10.44 | 0.2205 | 0.5937 | 1.1764 | 0.0000 | 0.268 |
| 24 | 11.67 | 0.1272 | 0.3825 | 0.7746 | 0.0021 | 0.414 |
| 25 | 11.92 | 0.2718 | 0.6324 | 1.2336 | 0.0001 | 0.252 |
| 26 | 13.80 | 0.1385 | 0.3486 | 0.6942 | 0.0007 | 0.456 |
| 27 | 14.52 | 0.0376 | 0.0954 | 0.1924 | 0.0077 | 1.54 |
| 28 | 14.96 | 0.0802 | 0.1779 | 0.3468 | 0.0068 | 0.861 |
| 29 | 16.59 | 0.1150 | 0.2655 | 0.5227 | 0.0039 | 0.591 |
| 30 | 17.57 | 0.0188 | 0.0435 | 0.0912 | 0.0596 | 1.54 |
| 31 | 18.95 | 0.0715 | 0.1417 | 0.2703 | 0.0088 | 1.06 |
| 32 | 22.50 | 0.0332 | 0.1578 | 0.4049 | 0.0494 | 0.768 |
| 33 | 24.33 | 0.0347 | 0.1847 | 0.4271 | 0.0016 | 0.854 |
| 34 | 28.55 | 0.1496 | 0.4456 | 0.9129 | 0.0000 | 0.357 |
| 35 | 30.90 | 0.1816 | 0.6472 | 1.3537 | 0.0498 | 0.228 |
| 36 | 31.65 | 0.3446 | 0.5652 | 0.9915 | 0.6419 | 0.132 |
| 37 | 32.04 | 0.2216 | 0.4652 | 0.8684 | 1.0375 | 0.106 |
| 38 | 32.49 | 0.2187 | 0.4784 | 0.9046 | 0.0272 | 0.315 |
| 39 | 34.24 | 0.4275 | 0.8800 | 1.6180 | 0.2250 | 0.144 |

Over the whole mesh at 300 K, with the branches numbered by frequency and the means weighted by heat capacity:

| Branch | Mean THz | Heat capacity (kJ/(m³ K)) | Mean speed (km/s) | Mean width (THz) | Particle conductivity (mW/(m K)) |
| --- | --- | --- | --- | --- | --- |
| 1 | 0.97 | 78.7 | 0.945 | 0.0630 | 145.8 |
| 2 | 1.19 | 79.2 | 0.985 | 0.0665 | 128.6 |
| 3 | 1.53 | 79.0 | 0.957 | 0.0776 | 137.3 |
| 4 | 1.92 | 78.9 | 0.562 | 0.1458 | 11.6 |
| 5 | 2.15 | 78.7 | 0.459 | 0.1634 | 7.2 |
| 6 | 2.42 | 78.5 | 0.522 | 0.1615 | 9.1 |
| 7 | 2.80 | 78.2 | 0.459 | 0.1707 | 6.3 |
| 8 | 3.04 | 78.0 | 0.364 | 0.2170 | 3.2 |
| 9 | 3.24 | 77.8 | 0.300 | 0.2263 | 2.0 |
| 10 | 3.49 | 77.5 | 0.497 | 0.1989 | 6.4 |
| 11 | 3.73 | 77.2 | 0.476 | 0.1759 | 6.7 |
| 12 | 3.97 | 76.9 | 0.426 | 0.2463 | 3.8 |
| 13 | 4.27 | 76.5 | 0.368 | 0.2344 | 2.7 |
| 14 | 5.19 | 75.1 | 0.736 | 0.3585 | 9.6 |
| 15 | 5.65 | 74.3 | 0.405 | 0.2775 | 3.5 |
| 16 | 6.18 | 73.3 | 0.585 | 0.3852 | 6.1 |
| 17 | 6.98 | 71.7 | 0.454 | 0.3222 | 5.0 |
| 18 | 8.39 | 68.6 | 0.651 | 0.3239 | 7.5 |
| 19 | 8.83 | 67.5 | 0.142 | 0.2393 | 0.4 |
| 20 | 9.05 | 67.0 | 0.289 | 0.2191 | 1.6 |
| 21 | 9.26 | 66.4 | 0.437 | 0.2269 | 3.8 |
| 22 | 9.71 | 65.3 | 0.405 | 0.3052 | 2.3 |
| 23 | 10.98 | 61.9 | 1.064 | 0.5569 | 10.8 |
| 24 | 11.75 | 59.7 | 0.567 | 0.4142 | 3.7 |
| 25 | 12.64 | 57.2 | 1.300 | 0.6128 | 11.3 |
| 26 | 13.65 | 54.2 | 0.302 | 0.2938 | 1.1 |
| 27 | 14.46 | 51.9 | 0.254 | 0.1289 | 1.5 |
| 28 | 14.94 | 50.4 | 0.336 | 0.2092 | 2.1 |
| 29 | 16.69 | 45.3 | 0.181 | 0.3001 | 0.3 |
| 30 | 17.65 | 42.6 | 0.243 | 0.1233 | 1.3 |
| 31 | 18.85 | 39.2 | 0.209 | 0.2066 | 0.5 |
| 32 | 22.51 | 29.8 | 0.216 | 0.1749 | 0.5 |
| 33 | 24.52 | 25.2 | 0.544 | 0.2556 | 3.7 |
| 34 | 29.16 | 16.6 | 1.131 | 1.2474 | 1.3 |
| 35 | 31.28 | 13.5 | 0.681 | 1.8126 | 0.3 |
| 36 | 31.79 | 12.9 | 0.548 | 1.4217 | 0.2 |
| 37 | 32.21 | 12.4 | 0.622 | 1.8845 | 0.3 |
| 38 | 33.04 | 11.4 | 1.541 | 1.2892 | 2.0 |
| 39 | 34.97 | 9.3 | 2.285 | 1.2841 | 3.8 |

The heat capacity comes to 2.24 MJ/(m³ K), and the last column to 0.555 W/(m K). The mean mode moves at 0.54 km/s and has a width of 0.28 THz, against a mean spacing between branches of 37.04/39 = 0.95 THz. Weighted by the particle conductivity, the median speed is 1.73 km/s, the median lifetime 3.3 ps and the median mean free path 5.4 nm.

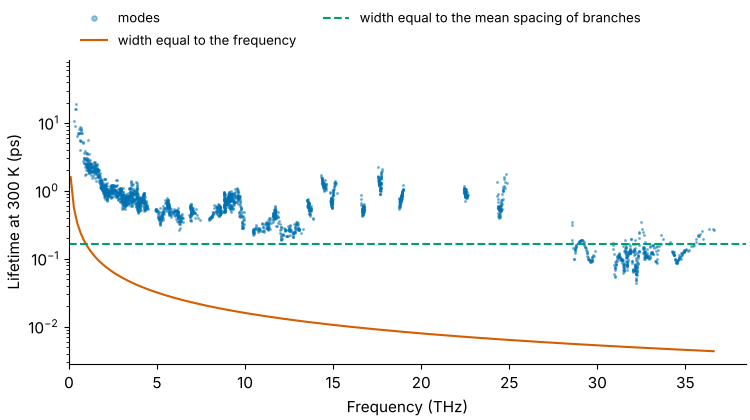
The lifetimes at 300 K of 2,500 modes of S1, picked at random from the mesh's distinct wave vectors. Modes below the dashed line overlap their neighbours, as do some above it where branches crowd. Below the solid line a mode would hardly oscillate, and none of those drawn lies there.

#### The conductivity

Conductivities are in W/(m K). x, y and z are the Cartesian axes in which the conventional cell's unit vectors are a = (1.000, 0.000, −0.001), b = (−0.130, 0.992, 0.000), c = (−0.348, −0.432, 0.832).

| T (K) | xx | yy | zz | yz | xz | xy | Mean as particles | Mean between branches | Mean in total | Width ÷ frequency, capped at 100%, mean by heat capacity |
| --- | --- | --- | --- | --- | --- | --- | --- | --- | --- | --- |
| 50 | 3.438 | 4.367 | 2.558 | −0.230 | 0.285 | 0.412 | 3.431 | 0.023 | 3.454 | 0.8% |
| 100 | 1.647 | 2.065 | 1.185 | −0.098 | 0.113 | 0.188 | 1.565 | 0.068 | 1.632 | 1.8% |
| 150 | 1.189 | 1.452 | 0.847 | −0.053 | 0.067 | 0.129 | 1.051 | 0.112 | 1.163 | 2.6% |
| 200 | 0.982 | 1.176 | 0.703 | −0.030 | 0.047 | 0.102 | 0.802 | 0.151 | 0.954 | 3.3% |
| 300 | 0.796 | 0.934 | 0.590 | −0.008 | 0.032 | 0.077 | 0.555 | 0.218 | 0.773 | 4.6% |
| 400 | 0.720 | 0.837 | 0.557 | 0.001 | 0.027 | 0.066 | 0.431 | 0.273 | 0.705 | 5.8% |
| 500 | 0.684 | 0.789 | 0.550 | 0.007 | 0.026 | 0.060 | 0.355 | 0.319 | 0.675 | 7.1% |
| 600 | 0.665 | 0.764 | 0.554 | 0.011 | 0.026 | 0.056 | 0.303 | 0.358 | 0.661 | 8.3% |
| 750 | 0.654 | 0.745 | 0.569 | 0.017 | 0.027 | 0.051 | 0.249 | 0.407 | 0.656 | 10.2% |
| 900 | 0.653 | 0.739 | 0.589 | 0.022 | 0.028 | 0.048 | 0.211 | 0.449 | 0.660 | 12.1% |

At 300 K the principal values are 0.584, 0.767 and 0.969, and the terms between branches give 28% of the mean. From 300 to 600 K the mean goes as T to the power −0.23, where particles with a classical heat capacity would give −1. The value at 50 K hangs on few modes, and is the least sure.

With the heat capacity C, the mean conductivity gives the diffusivity κ/C, which sets how fast a change of temperature spreads, and the effusivity √(κC), which sets how much heat a surface takes up.

| T (K) | κ (W/(m K)) | C (MJ/(m³ K)) | Diffusivity (mm²/s) | Effusivity (W √s/(m² K)) |
| --- | --- | --- | --- | --- |
| 100 | 1.63 | 1.20 | 1.36 | 1400 |
| 300 | 0.773 | 2.24 | 0.346 | 1320 |
| 600 | 0.661 | 2.76 | 0.239 | 1350 |

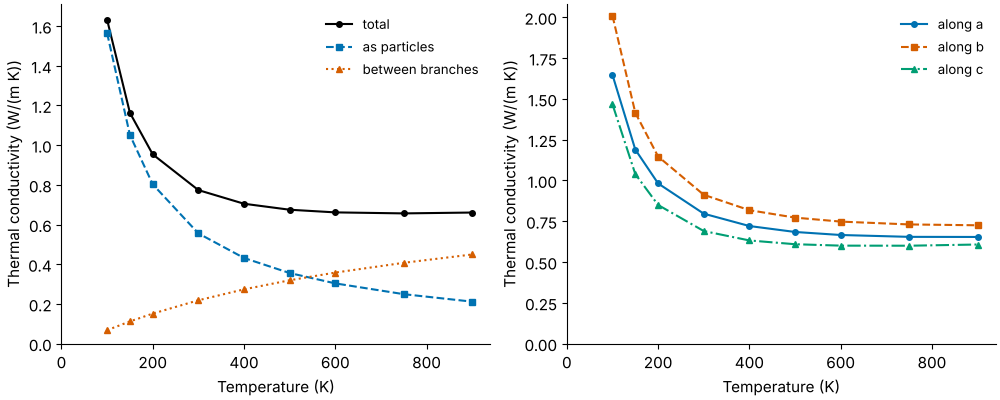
The lattice's thermal conductivity of S1, from the first run (on a mesh, with Lorentzian lines), as the mean over directions with its two parts (left), and in total along the conventional cell's axes (right).

#### Which phonons carry it

| Frequency (THz) | Particle conductivity at 300 K (mW/(m K)) |
| --- | --- |
| 0.00 to 1.85 | 415.9 |
| 1.85 to 3.71 | 45.2 |
| 3.71 to 5.56 | 19.6 |
| 5.56 to 7.41 | 14.0 |
| 7.41 to 9.26 | 11.3 |
| 9.26 to 11.12 | 12.9 |
| 11.12 to 12.97 | 16.5 |
| 12.97 to 14.82 | 3.6 |
| 14.82 to 16.68 | 2.3 |
| 16.68 to 18.53 | 1.4 |
| 18.53 to 20.38 | 0.5 |
| 20.38 to 22.24 | 0.0 |
| 22.24 to 24.09 | 0.5 |
| 24.09 to 25.94 | 3.7 |
| 25.94 to 27.79 | 0.0 |
| 27.79 to 29.65 | 1.2 |
| 29.65 to 31.50 | 0.3 |
| 31.50 to 33.35 | 1.9 |
| 33.35 to 35.21 | 2.1 |
| 35.21 to 37.06 | 2.3 |

| Mean free path up to (nm) | Share of the particle conductivity |
| --- | --- |
| 0.12 | 0.4% |
| 0.24 | 2.6% |
| 0.48 | 10.7% |
| 0.96 | 21.7% |
| 1.9 | 31.2% |
| 3.9 | 44.2% |
| 7.7 | 56.3% |
| 15 | 71.3% |
| 31 | 86.7% |

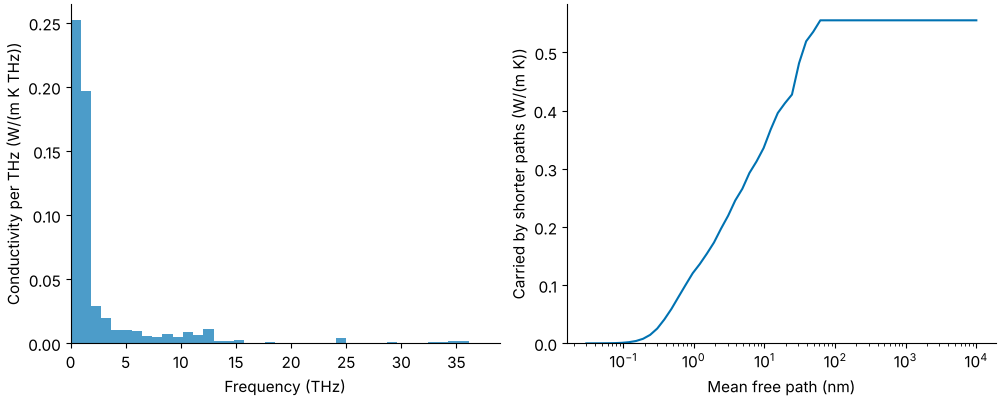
Which phonons of S1 carry the particle part of the conductivity at 300 K, by frequency (left) and accumulated over mean free path (right). Half of it comes from under 1.0 THz, and half from paths shorter than 5.4 nm.

Walls a distance L apart add a rate of about v/L to each mode. This is the mean conductivity with them, taking the terms between branches as unchanged, beside that of an isotopically pure crystal.

| T (K) | Large crystal | L = 10 nm | L = 30 nm | L = 100 nm | L = 1,000 nm | No isotopes |
| --- | --- | --- | --- | --- | --- | --- |
| 100 | 1.63 | 0.637 | 0.929 | 1.24 | 1.57 | 1.64 |
| 300 | 0.773 | 0.559 | 0.650 | 0.720 | 0.767 | 0.784 |
| 600 | 0.661 | 0.584 | 0.622 | 0.646 | 0.660 | 0.672 |

#### Convergence

At 300 K, as means over directions in W/(m K):

| Run | Wave vectors | Range of the constants (Å) | As particles | Between branches | Total |
| --- | --- | --- | --- | --- | --- |
| Main | 640 | 5.41 | 0.555 | 0.218 | 0.773 |
| Coarser mesh | 288 | 5.41 | 0.520 | 0.218 | 0.738 |
| Coarser mesh and shorter range | 288 | 4.44 | 0.587 | 0.214 | 0.800 |

The bar below also uses the test against r²SCAN+rVV10 that was made for the thermal expansion, in which the potential's harmonic forces were 1.03 times DFT's, and its anharmonic ones 1.04 times.

The runs' differences give an error bar on the mean at 300 K. Where the finer mesh gives more, what a mesh misses is taken to go as its spacing. The particle part goes as the harmonic constants to the power 3.5, over the square of the cubic ones, and the coherence roughly as the root of the harmonic ones. Scaling each set to match DFT's forces gives the last two rows.

| Source | Arithmetic | Change (W/(m K)) |
| --- | --- | --- |
| Mesh, carried on to an endless one | (0.773 − 0.738)/(∛(640/288) − 1) | 0.115 |
| Range of the constants | 0.800 − 0.738 | 0.062 |
| The potential against DFT, in the particle part | 0.555 × (1.04²/1.03^3.5 − 1) | −0.014 |
| The potential against DFT, in the coherence | 0.218 × (1/√1.03 − 1) | −0.003 |

The root of the sum of their squares is 0.131 W/(m K).

A finite mesh misses the longest sound waves, and relaxation times treat collisions that keep the crystal momentum as if they resisted the flow. Both tend to make the value too low, and leaving out four-phonon scattering and defects makes it too high.

### The polymorph's values

At 300 K the mean is 0.77 ± 0.13 W/(m K). That bar is the mean's alone, and covers the mesh and the range of the third-order constants, and the potential's difference from DFT. It doesn't cover the harmonic supercell's size, four-phonon scattering, the shift of frequencies with temperature or defects, which may matter more.

At 300 K S1 conducts 0.796, 0.912 and 0.690 W/(m K) along its conventional axes a, b and c. Half of its particle part comes from mean free paths under 5.4 nm, and grains of 30 nm would bring the mean down to 0.650 W/(m K).

The formula for the coherence counts beating within one layer, chain or molecular unit as flow, even where no force joins that unit to the next. So it can overstate the conductivity across weak bonds, and with it the mean, which the bar doesn't cover. With the force constants interpolated between the supercell's own wave vectors, S1 has imaginary modes down to 0.30i THz, which are left out of any sum that meets them. At q = (−1/15, 1/15, 1/15) in the conventional cell's reciprocal axes, interpolation gives 0.30i THz, and a supercell that holds that wave vector gives 0.27 THz. So that mode is an artefact of the interpolation. In S1 44% of the rms force at 600 K isn't harmonic, so its values at that temperature and above are rough. No separate long-range electric term is added to the phonons, so the splitting of longitudinal from transverse optical modes is missing at Γ and rough near it. The values are for a perfect crystal, and assume that the phase survives at each temperature.

The terms between branches here have Lorentzian lines, which overstate the pairs of modes that lie far apart in frequency. A rough test took the modes as damped oscillators instead, with 16 wave vectors, a small supercell and the widths found before. At 300 K it lowers the mean conductivity of S1 by 8%, or 13% in the worst direction. So the values with Lorentzians are probably too high by about that much, which their bars don't cover.

Further known sources of error: the Lorentzian lines, which overstate the terms between branches.

## Inelastic neutron scattering of polymorph S1

The phonons here are calculated in the learned interatomic potential that was used for the structure search.

A neutron that creates a phonon loses that phonon's energy, so the scattering at each momentum transfer Q maps the spectrum. For one mode of angular frequency ω and eigenvector e, the strength is |Σ b·exp(−Q·U·Q/2)·(Q·e)/√m|²·(n + 1)·ħ/(2ω). Σ runs over the primitive cell's N atoms, b is the natural element's coherent scattering length in pymatgen's table, U the atom's mean square displacement, m its mass and n the mode's occupation. The dynamical matrix is taken at Q with the atoms' positions in its phases, so e already holds the phase factor through which the atoms interfere. S(Q, E) is the sum of the strengths in an energy bin, averaged over the directions of Q, and divided by N and by the bin's width. Modes under 0.1 THz are left out.

### Polymorph S1

The phonons are the learned potential's, from a supercell of 2470 atoms. In each of 40 shells of Q, 0.25 1/Å thick, 100 vectors were drawn at random. The table gives S(Q, E) in thousandths of fm² per meV and atom, averaged over ranges of Q in 1/Å. Empty rows are skipped. Below the optical modes the scattering comes from few of the vectors, and is the least sure. Warming fills the low modes, but its thermal factor also weakens every one-phonon line, so the warm spectrum can lie under the cold one at high energies.

| Energy (meV) | 20 K, Q 0 to 2 | 20 K, Q 2 to 4 | 20 K, Q 4 to 6 | 20 K, Q 6 to 8 | 20 K, Q 8 to 10 | 300 K, Q 2 to 10 |
| --- | --- | --- | --- | --- | --- | --- |
| 0.0 to 2.6 | 2.2 | 13.8 | 123.2 | 97.6 | 116.9 | 439.9 |
| 2.6 to 5.2 | 8.3 | 67.7 | 171.9 | 283.7 | 401.3 | 556.7 |
| 5.2 to 7.8 | 7.3 | 50.3 | 134.0 | 210.4 | 325.4 | 293.6 |
| 7.8 to 10.4 | 8.7 | 64.6 | 155.9 | 265.2 | 376.4 | 246.4 |
| 10.4 to 13.1 | 4.5 | 47.4 | 115.0 | 186.6 | 284.3 | 153.9 |
| 13.1 to 15.7 | 4.4 | 45.3 | 107.5 | 183.3 | 272.9 | 131.5 |
| 15.7 to 18.3 | 4.0 | 30.9 | 78.3 | 127.4 | 199.1 | 87.2 |
| 18.3 to 20.9 | 0.5 | 4.0 | 9.6 | 14.6 | 25.8 | 9.9 |
| 20.9 to 23.5 | 2.7 | 19.5 | 50.6 | 80.5 | 117.9 | 46.6 |
| 23.5 to 26.1 | 2.3 | 13.8 | 31.3 | 53.2 | 81.7 | 30.3 |
| 26.1 to 28.7 | 1.4 | 5.8 | 17.8 | 26.8 | 43.6 | 15.9 |
| 28.7 to 31.3 | 0.9 | 4.4 | 10.4 | 20.7 | 32.6 | 10.9 |
| 31.3 to 34.0 | 0.2 | 1.5 | 4.4 | 6.8 | 10.2 | 3.5 |
| 34.0 to 36.6 | 1.4 | 10.2 | 27.8 | 45.9 | 62.4 | 19.7 |
| 36.6 to 39.2 | 3.0 | 16.3 | 46.2 | 81.9 | 109.9 | 31.2 |
| 39.2 to 41.8 | 1.7 | 7.6 | 20.5 | 34.0 | 48.0 | 14.1 |
| 41.8 to 44.4 | 0.4 | 2.2 | 5.5 | 9.2 | 13.6 | 4.1 |
| 44.4 to 47.0 | 0.5 | 3.7 | 8.9 | 15.4 | 22.1 | 6.4 |
| 47.0 to 49.6 | 1.3 | 6.5 | 19.0 | 30.2 | 41.5 | 10.8 |
| 49.6 to 52.2 | 0.7 | 3.1 | 8.8 | 16.4 | 21.2 | 6.2 |
| 52.2 to 54.8 | 0.6 | 2.5 | 6.5 | 11.3 | 16.5 | 4.6 |
| 54.8 to 57.5 | 0.7 | 4.2 | 15.7 | 23.0 | 34.9 | 8.6 |
| 57.5 to 60.1 | 0.5 | 2.8 | 12.8 | 17.2 | 29.0 | 6.6 |
| 60.1 to 62.7 | 0.8 | 3.9 | 18.8 | 22.5 | 36.7 | 8.5 |
| 62.7 to 65.3 | 0.0 | 0.1 | 0.2 | 0.5 | 0.4 | 0.1 |
| 67.9 to 70.5 | 0.8 | 3.4 | 15.1 | 20.7 | 29.5 | 7.0 |
| 70.5 to 73.1 | 0.3 | 1.3 | 10.3 | 12.4 | 19.8 | 4.7 |
| 73.1 to 75.7 | 0.1 | 0.7 | 5.4 | 5.8 | 10.5 | 2.4 |
| 75.7 to 78.4 | 0.6 | 2.6 | 11.7 | 16.8 | 24.8 | 6.4 |
| 78.4 to 81.0 | 0.1 | 0.2 | 0.9 | 1.5 | 2.7 | 0.6 |
| 91.4 to 94.0 | 1.2 | 2.8 | 9.9 | 18.1 | 22.0 | 6.2 |
| 99.2 to 101.9 | 0.8 | 2.1 | 8.1 | 14.2 | 19.6 | 4.9 |
| 101.9 to 104.5 | 0.2 | 0.4 | 1.6 | 3.0 | 3.9 | 1.0 |
| 117.5 to 120.1 | 0.2 | 1.7 | 3.6 | 6.5 | 8.8 | 2.6 |
| 120.1 to 122.7 | 0.2 | 2.1 | 3.7 | 10.1 | 12.0 | 3.4 |
| 122.7 to 125.4 | 0.0 | 0.5 | 0.6 | 1.3 | 2.2 | 0.6 |
| 125.4 to 128.0 | 0.0 | 0.3 | 0.5 | 0.6 | 1.4 | 0.3 |
| 128.0 to 130.6 | 0.4 | 4.7 | 6.7 | 14.0 | 19.1 | 5.1 |
| 130.6 to 133.2 | 0.6 | 6.9 | 9.9 | 26.8 | 34.2 | 9.3 |
| 133.2 to 135.8 | 0.3 | 3.8 | 5.5 | 13.4 | 16.3 | 4.6 |
| 135.8 to 138.4 | 0.2 | 2.7 | 3.6 | 9.4 | 11.5 | 3.1 |
| 138.4 to 141.0 | 0.0 | 0.5 | 0.7 | 2.0 | 1.7 | 0.6 |
| 141.0 to 143.6 | 0.2 | 2.2 | 3.1 | 5.7 | 8.2 | 2.5 |
| 143.6 to 146.3 | 0.1 | 1.3 | 1.7 | 5.0 | 7.5 | 1.9 |
| 146.3 to 148.9 | 0.1 | 0.6 | 1.0 | 2.3 | 2.8 | 0.9 |
| 148.9 to 151.5 | 0.0 | 0.3 | 0.5 | 1.0 | 2.2 | 0.5 |
| 151.5 to 154.1 | 0.0 | 0.1 | 0.2 | 0.7 | 0.3 | 0.2 |

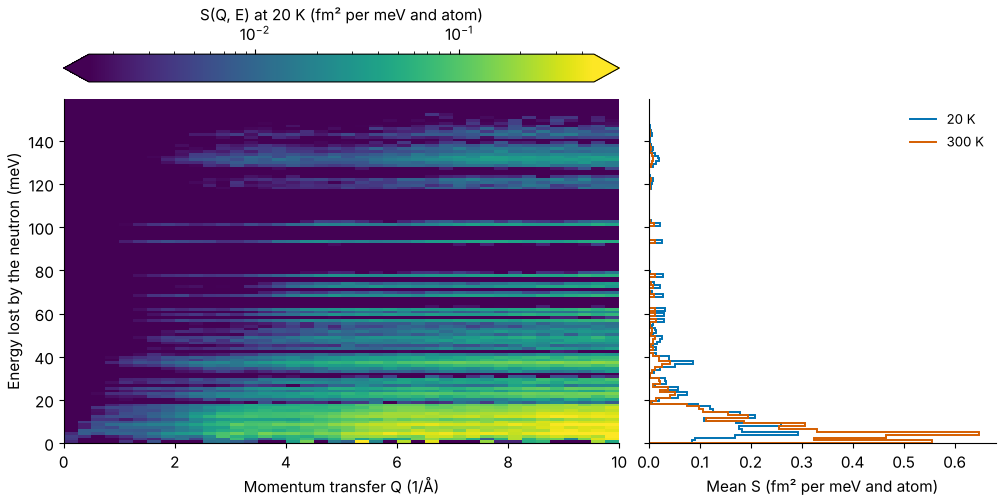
The coherent one-phonon scattering by a powder of S1 at 20 K (left, on a logarithmic scale), and its mean over Q from 2 to 10 1/Å at two temperatures (right). The speckle comes from sampling 100 vectors in each shell of Q.

These are the peaks of the mean spectrum at 20 K. A peak is a bin, 1.31 meV wide, that stands over three combined standard errors above the dip between it and any higher one. The search starts after the first bin that lies wholly above 0.1 THz, and at most the ten highest are listed.

| Energy (meV) | THz | S (fm² per meV and atom) | Standard error of S over ten batches of directions |
| --- | --- | --- | --- |
| 4.6 | 1.11 | 0.2928 | ±0.0072 |
| 8.5 | 2.05 | 0.2605 | ±0.0048 |
| 12.4 | 3.00 | 0.2080 | ±0.0047 |
| 22.9 | 5.53 | 0.0757 | ±0.0012 |
| 25.5 | 6.16 | 0.0573 | ±0.0018 |
| 28.1 | 6.79 | 0.0338 | ±0.0016 |
| 37.2 | 9.00 | 0.0873 | ±0.0026 |
| 56.8 | 13.74 | 0.0309 | ±0.0010 |
| 59.4 | 14.37 | 0.0302 | ±0.0004 |
| 62.0 | 15.00 | 0.0321 | ±0.0006 |

### Limits

As a test, six supercells were drawn from the harmonic phonons' own distribution of displacements, with zero-point motion. This is the rms force that the harmonic constants miss in them, as a share of the whole, at the first of 100, 300 and 600 K where it passes 40%. The test's supercell is smaller than the phonons', and has harmonic constants of its own. A large share need not shift an element's mean frequency much.

| T (K) | All atoms of S1 | B | O | F | Sn |
| --- | --- | --- | --- | --- | --- |
| 600 | 44% | 30% | 38% | 52% | 47% |

The bars cover the sampling alone. Incoherent scattering, absorption, scattering by several phonons and the modes' widths are left out, as is which Q and E an instrument can reach. With the force constants interpolated between the supercell's own wave vectors, S1 has imaginary modes down to 0.30i THz, which are left out of any sum that meets them. At q = (−1/15, 1/15, 1/15) in the conventional cell's reciprocal axes, interpolation gives 0.30i THz, and a supercell that holds that wave vector gives 0.27 THz. So that mode is an artefact of the interpolation. In S1 44% of the rms force at 600 K isn't harmonic, so its values at that temperature and above are rough. No separate long-range electric term is added to the phonons, so the splitting of longitudinal from transverse optical modes is missing at Γ and rough near it. Neutrons are strongly absorbed by natural B, and that absorption is left out.

## Powder patterns and thermal motion of polymorph S1

DFT here is VASP in r²SCAN+rVV10.

The phonons here are calculated in the learned interatomic potential that was used for the structure search.

A powder pattern is how a laboratory would recognise the phase. The lines' places follow from the cell by Bragg's law, λ = 2d sin θ, and their strengths from the structure factor F = Σ f·exp(−2π² g·U·g)·exp(2πi g·r), summed over the atoms. Here g is the reciprocal vector of length 1/d, r an atom's place, U its tensor of mean square displacements, and f its scattering strength. For X-rays f starts at the atomic number and falls with sin θ/λ, and for neutrons it's a fixed length, which doesn't grow with the atomic number. Both come from standard tables for neutral, natural atoms. The wavelength is set to λ = 1.5406 Å (copper Kα₁) throughout.

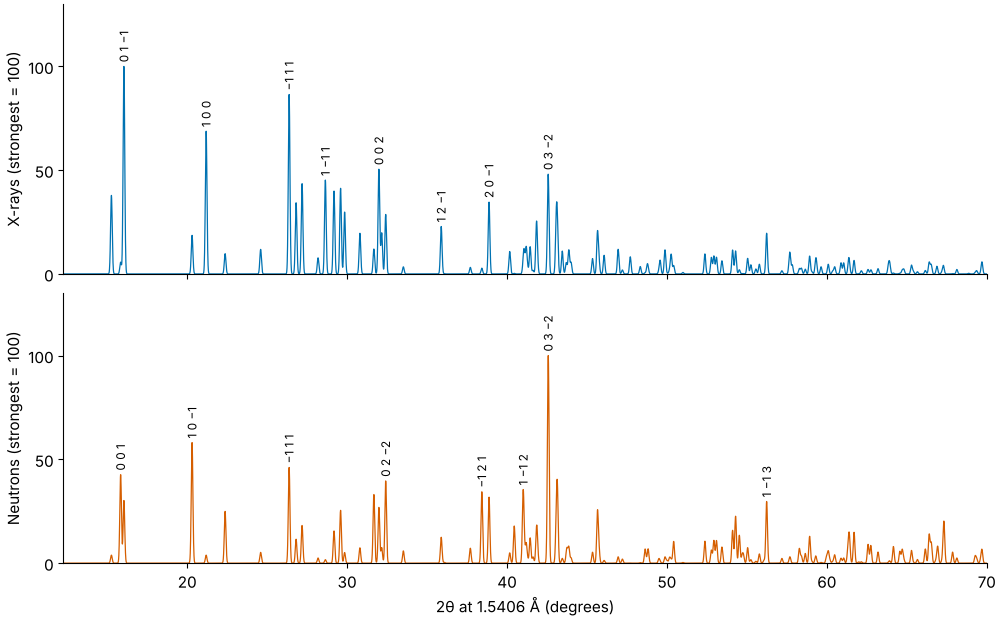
The calculated powder pattern of S1, for X-rays (top) and neutrons (bottom). Lines are given a full width of 0.12°, and some strong peaks are labelled, in the conventional cell of S1, by the reflection that adds the most at their top.

### Polymorph S1

DFT's static cell, in P1, has a = 4.613, b = 6.523 and c = 6.691 Å, with α = 114.1°, β = 110.1° and γ = 95.5°. The thermal strain comes from the learned potential's phonons in twelve strained cells. To first order it is the elastic compliance times Σ E·γ/V, where E is a mode's energy with its zero-point part, γ its Grüneisen tensor and V the volume. At 300 K that gives 1.09%, 1.21% and 0.96% along a, b and c. The cell then has a = 4.662, b = 6.601 and c = 6.754 Å, with α = 113.6°, β = 110.5° and γ = 95.9°, which is 3.3% larger in volume. The fractional coordinates are left as DFT's.

#### Thermal motion

An atom of mass m has U = Σ E·e·e*/(m·ω²), averaged over the mesh's wave vectors and summed over the branches, where E is a mode's energy with its zero-point part and e the atom's part of its eigenvector. These come from the learned potential's harmonic phonons, on a mesh of 14×10×10. A finite mesh misses a little of the longest waves' motion. At 300 K the distinct sites have the following, in Å², with B = 8π²U for the mean.

| Element and Wyckoff letter | x | y | z | Least U | Middle | Greatest | Mean U | B |
| --- | --- | --- | --- | --- | --- | --- | --- | --- |
| B a | 0.2310 | 0.7275 | 0.1986 | 0.0122 | 0.0154 | 0.0246 | 0.0174 | 1.37 |
| B a | 0.7587 | 0.3992 | 0.8186 | 0.0119 | 0.0169 | 0.0276 | 0.0188 | 1.48 |
| O a | 0.0067 | 0.6195 | 0.9479 | 0.0117 | 0.0161 | 0.0323 | 0.0200 | 1.58 |
| F a | 0.5994 | 0.9031 | 0.8628 | 0.0181 | 0.0201 | 0.0245 | 0.0209 | 1.65 |
| F a | 0.5412 | 0.8253 | 0.2200 | 0.0144 | 0.0192 | 0.0362 | 0.0232 | 1.83 |
| F a | 0.6246 | 0.3643 | 0.9658 | 0.0159 | 0.0302 | 0.0346 | 0.0269 | 2.12 |
| F a | 0.1490 | 0.9153 | 0.3467 | 0.0197 | 0.0274 | 0.0374 | 0.0282 | 2.22 |
| F a | 0.8753 | 0.2066 | 0.7195 | 0.0179 | 0.0300 | 0.0425 | 0.0301 | 2.38 |
| F a | 0.2279 | 0.0917 | 0.0621 | 0.0170 | 0.0189 | 0.0234 | 0.0198 | 1.56 |
| F a | 0.2695 | 0.5710 | 0.2910 | 0.0122 | 0.0259 | 0.0561 | 0.0314 | 2.48 |
| F a | 0.5197 | 0.4073 | 0.6239 | 0.0158 | 0.0231 | 0.0561 | 0.0317 | 2.50 |
| Sn a | 0.7556 | 0.1708 | 0.2297 | 0.0144 | 0.0199 | 0.0261 | 0.0202 | 1.59 |
| Sn a | 0.9413 | 0.7983 | 0.7133 | 0.0129 | 0.0180 | 0.0230 | 0.0180 | 1.42 |

| T (K) | Mean U of B | Mean U of O | Mean U of F | Mean U of Sn |
| --- | --- | --- | --- | --- |
| 0 | 0.0035 | 0.0038 | 0.0051 | 0.0020 |
| 100 | 0.0073 | 0.0079 | 0.0103 | 0.0066 |
| 200 | 0.0126 | 0.0139 | 0.0182 | 0.0128 |
| 300 | 0.0181 | 0.0200 | 0.0265 | 0.0191 |
| 400 | 0.0236 | 0.0263 | 0.0350 | 0.0254 |
| 600 | 0.0348 | 0.0390 | 0.0521 | 0.0380 |
| 900 | 0.0517 | 0.0581 | 0.0778 | 0.0569 |

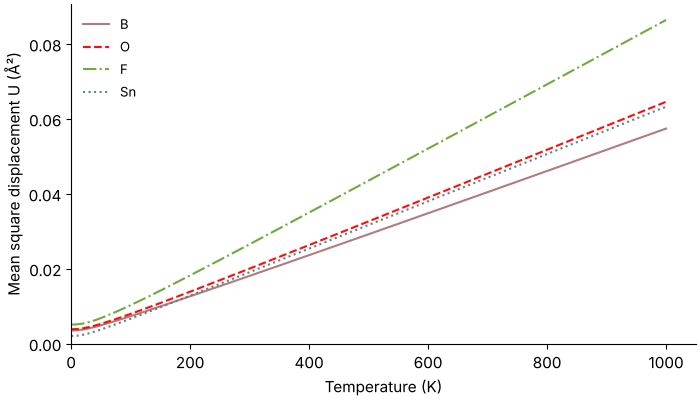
The harmonic mean square displacement along one direction in S1, averaged over directions and over each element's atoms. What remains at 0 K is zero-point motion.

#### The strongest X-ray line, worked through

For 0 1 −1, d = 5.5201 Å, so 2θ = 16.04° and sin θ/λ = 0.0906 per Å. Each element's sum is over its atoms in the calculated cell of 13, and holds their phases and thermal factors.

| Element | f (electrons) | Sum, real part | Imaginary part |
| --- | --- | --- | --- |
| B | 4.20 | −1.843 | −0.660 |
| O | 7.37 | −0.469 | −0.874 |
| F | 8.42 | −1.497 | 0.090 |
| Sn | 46.91 | 1.771 | 0.148 |

Adding f times each sum gives |F| = 59.3 electrons. The line's strength is |F|² times the number of equivalent reflections, 2, times the Lorentz and polarisation factor (1 + cos²2θ)/(sin²θ·cos θ) = 99.8. Neutrons have the same form without the factor 1 + cos²2θ.

#### Lines

From 2θ = 3.1° to 70°, 141 distinct reflections reach 1% of the strongest for X-rays or for neutrons. Reflections that overlap are listed apart.

| h k l | d (Å) | 2θ (°) | Equivalents | X-ray F (electrons) | X-ray strength (strongest = 100) | Neutron F (fm) | Neutron strength (strongest = 100) |
| --- | --- | --- | --- | --- | --- | --- | --- |
| 0 1 0 | 5.8015 | 15.26 | 2 | 34.7 | 37.8 | 4.2 | 5.9 |
| 0 0 1 | 5.5915 | 15.84 | 2 | 13.9 | 5.7 | 14.3 | 64.8 |
| 0 1 −1 | 5.5201 | 16.04 | 2 | 59.3 | 100.0 | 12.2 | 45.8 |
| 1 0 −1 | 4.3703 | 20.30 | 2 | 32.6 | 18.6 | 21.4 | 88.2 |
| 1 0 0 | 4.1906 | 21.18 | 2 | 65.4 | 68.7 | 5.7 | 5.9 |
| 1 −1 0 | 3.9711 | 22.37 | 2 | 26.1 | 9.8 | 15.4 | 37.9 |
| 1 1 −1 | 3.6171 | 24.59 | 2 | 31.7 | 11.8 | 7.7 | 7.9 |
| −1 1 1 | 3.3767 | 26.37 | 2 | 92.3 | 86.4 | 24.5 | 70.0 |
| 0 1 1 | 3.3228 | 26.81 | 2 | 59.2 | 34.3 | 12.4 | 17.5 |
| 0 2 −1 | 3.2779 | 27.18 | 2 | 67.6 | 43.5 | 15.8 | 27.6 |
| 0 1 −2 | 3.1639 | 28.18 | 2 | 29.7 | 7.8 | 6.1 | 3.8 |
| 1 −1 1 | 3.1145 | 28.64 | 2 | 72.9 | 45.2 | 5.0 | 2.5 |
| 1 1 −2 | 3.0580 | 29.18 | 2 | 69.8 | 39.9 | 15.6 | 23.6 |
| 1 1 0 | 3.0165 | 29.59 | 2 | 72.1 | 41.2 | 20.3 | 38.6 |
| 1 0 −2 | 2.9915 | 29.84 | 2 | 61.8 | 29.8 | 9.2 | 7.8 |
| 0 2 0 | 2.9008 | 30.80 | 2 | 51.8 | 19.6 | 11.4 | 11.3 |
| 1 0 1 | 2.8228 | 31.67 | 2 | 41.8 | 12.0 | 24.7 | 50.3 |
| 0 0 2 | 2.7957 | 31.99 | 2 | 86.6 | 50.4 | 22.4 | 40.8 |
| 1 −2 0 | 2.7810 | 32.16 | 2 | 54.4 | 19.7 | 11.8 | 11.3 |
| 0 2 −2 | 2.7600 | 32.41 | 2 | 66.3 | 28.7 | 27.6 | 60.2 |
| 1 −2 1 | 2.6716 | 33.52 | 2 | 23.7 | 3.4 | 11.0 | 9.0 |
| 1 2 −1 | 2.5005 | 35.88 | 2 | 66.1 | 22.9 | 17.0 | 18.9 |
| −1 1 2 | 2.3839 | 37.70 | 2 | 25.9 | 3.2 | 13.5 | 10.9 |
| −1 2 1 | 2.3410 | 38.42 | 2 | 24.9 | 2.8 | 30.1 | 52.3 |
| 2 0 −1 | 2.3148 | 38.87 | 2 | 88.8 | 34.6 | 29.2 | 48.3 |
| −2 1 1 | 2.2432 | 40.17 | 2 | 51.5 | 10.8 | 11.9 | 7.5 |
| 1 1 −3 | 2.2282 | 40.45 | 2 | 8.6 | 0.3 | 22.7 | 27.2 |
| 1 −1 2 | 2.1993 | 41.00 | 2 | 28.6 | 3.2 | 30.4 | 47.6 |
| 1 1 1 | 2.1962 | 41.07 | 2 | 51.3 | 10.2 | 15.2 | 11.9 |
| 0 2 1 | 2.1896 | 41.20 | 2 | 56.4 | 12.3 | 16.5 | 13.9 |
| 2 0 −2 | 2.1851 | 41.28 | 2 | 26.8 | 2.8 | 7.4 | 2.8 |
| 2 −1 0 | 2.1770 | 41.44 | 2 | 58.7 | 13.1 | 19.1 | 18.5 |
| 0 3 −1 | 2.1680 | 41.62 | 2 | 21.3 | 1.7 | 9.5 | 4.6 |
| 1 −2 2 | 2.1573 | 41.84 | 2 | 78.1 | 22.7 | 20.5 | 20.9 |
| 0 1 2 | 2.1546 | 41.89 | 2 | 35.3 | 4.6 | 14.7 | 10.6 |
| 0 3 −2 | 2.1221 | 42.57 | 2 | 106.5 | 40.6 | 45.6 | 100.0 |
| 1 2 0 | 2.1211 | 42.59 | 2 | 47.2 | 8.0 | 33.7 | 54.7 |
| 1 2 −3 | 2.0982 | 43.08 | 2 | 83.1 | 24.1 | 23.0 | 25.1 |
| 2 0 0 | 2.0953 | 43.14 | 2 | 13.6 | 0.6 | 12.5 | 7.4 |
| 2 1 −2 | 2.0949 | 43.15 | 2 | 74.9 | 19.5 | 29.9 | 42.1 |
| 0 1 −3 | 2.0809 | 43.45 | 2 | 56.7 | 11.0 | 8.7 | 3.5 |
| 0 2 −3 | 2.0697 | 43.70 | 2 | 38.9 | 5.1 | 7.7 | 2.7 |
| 2 1 −1 | 2.0675 | 43.75 | 2 | 11.5 | 0.4 | 13.9 | 8.9 |
| 1 0 −3 | 2.0624 | 43.86 | 2 | 58.6 | 11.5 | 15.9 | 11.5 |
| 1 −3 1 | 2.0561 | 44.00 | 2 | 40.5 | 5.4 | 9.1 | 3.8 |
| −2 1 2 | 1.9983 | 45.35 | 2 | 48.9 | 7.4 | 13.6 | 8.0 |
| 2 −2 0 | 1.9855 | 45.65 | 2 | 79.9 | 19.5 | 29.5 | 37.0 |
| 1 −3 0 | 1.9818 | 45.75 | 2 | 45.2 | 6.2 | 15.0 | 9.6 |
| 1 0 2 | 1.9686 | 46.07 | 2 | 54.7 | 9.0 | 6.9 | 2.0 |
| 0 3 0 | 1.9338 | 46.95 | 2 | 64.3 | 11.9 | 10.7 | 4.6 |
| −2 2 1 | 1.9236 | 47.21 | 2 | 26.0 | 1.9 | 8.6 | 3.0 |
| 1 3 −2 | 1.9049 | 47.71 | 2 | 54.6 | 8.3 | 1.4 | 0.1 |
| 1 −3 2 | 1.8817 | 48.33 | 2 | 36.4 | 3.6 | 3.2 | 0.4 |
| 2 1 −3 | 1.8706 | 48.63 | 2 | 13.8 | 0.5 | 16.4 | 10.3 |
| 2 −1 1 | 1.8658 | 48.77 | 2 | 38.3 | 3.9 | 6.5 | 1.6 |
| 0 0 3 | 1.8638 | 48.82 | 2 | 25.5 | 1.7 | 15.9 | 9.6 |
| 0 3 −3 | 1.8400 | 49.50 | 2 | 21.2 | 1.1 | 9.3 | 3.2 |
| 2 0 −3 | 1.8374 | 49.57 | 2 | 49.7 | 6.3 | 4.5 | 0.7 |
| −1 2 2 | 1.8269 | 49.88 | 2 | 68.1 | 11.6 | 11.1 | 4.5 |
| 2 −2 1 | 1.8226 | 50.00 | 2 | 10.8 | 0.3 | 7.2 | 1.9 |
| 1 3 −1 | 1.8171 | 50.16 | 2 | 26.9 | 1.8 | 10.5 | 4.0 |
| 2 1 0 | 1.8138 | 50.26 | 2 | 61.4 | 9.3 | 8.3 | 2.5 |
| 2 2 −2 | 1.8085 | 50.42 | 2 | 40.5 | 4.0 | 21.0 | 15.9 |
| −1 1 3 | 1.7456 | 52.37 | 2 | 65.6 | 9.6 | 21.8 | 16.1 |
| 2 0 1 | 1.7332 | 52.78 | 2 | 60.0 | 7.9 | 16.8 | 9.5 |
| 2 2 −3 | 1.7284 | 52.93 | 2 | 62.7 | 8.6 | 22.3 | 16.5 |
| −1 3 1 | 1.7235 | 53.10 | 2 | 60.8 | 8.0 | 22.3 | 16.5 |
| 2 2 −1 | 1.7133 | 53.44 | 2 | 54.4 | 6.3 | 19.0 | 11.8 |
| 1 2 1 | 1.6937 | 54.10 | 2 | 74.4 | 11.5 | 27.3 | 24.0 |
| −2 2 2 | 1.6883 | 54.29 | 2 | 73.2 | 11.1 | 32.8 | 34.3 |
| 1 −2 3 | 1.6816 | 54.52 | 2 | 31.4 | 2.0 | 25.4 | 20.4 |
| 2 −3 0 | 1.6767 | 54.70 | 2 | 8.3 | 0.1 | 13.1 | 5.4 |
| 1 2 −4 | 1.6743 | 54.78 | 2 | 9.5 | 0.2 | 13.0 | 5.3 |
| 1 1 −4 | 1.6670 | 55.04 | 2 | 61.3 | 7.5 | 19.1 | 11.3 |
| 0 2 2 | 1.6614 | 55.25 | 2 | 47.1 | 4.4 | 9.1 | 2.5 |
| −2 1 3 | 1.6528 | 55.56 | 2 | 35.0 | 2.4 | 6.6 | 1.3 |
| 1 1 2 | 1.6468 | 55.78 | 2 | 49.1 | 4.7 | 14.8 | 6.7 |
| 0 4 −2 | 1.6389 | 56.07 | 2 | 6.0 | 0.1 | 8.3 | 2.1 |
| 2 −3 1 | 1.6347 | 56.23 | 2 | 69.0 | 9.1 | 26.4 | 21.1 |
| 1 −1 3 | 1.6344 | 56.24 | 2 | 74.8 | 10.7 | 28.4 | 24.4 |
| 0 3 1 | 1.6095 | 57.19 | 2 | 28.9 | 1.5 | 10.9 | 3.5 |
| 0 4 −1 | 1.5975 | 57.66 | 2 | 55.7 | 5.6 | 6.9 | 1.4 |
| 1 −3 3 | 1.5966 | 57.69 | 2 | 30.7 | 1.7 | 7.0 | 1.4 |
| 1 −4 1 | 1.5964 | 57.70 | 2 | 48.1 | 4.2 | 8.6 | 2.1 |
| 1 3 0 | 1.5930 | 57.84 | 2 | 48.9 | 4.3 | 1.0 | 0.0 |
| 0 2 −4 | 1.5820 | 58.28 | 2 | 38.1 | 2.6 | 19.3 | 10.6 |
| −2 3 1 | 1.5788 | 58.41 | 2 | 39.4 | 2.7 | 13.4 | 5.1 |
| 0 1 3 | 1.5729 | 58.65 | 2 | 36.5 | 2.3 | 15.9 | 7.1 |
| 2 1 −4 | 1.5662 | 58.92 | 2 | 70.8 | 8.6 | 26.4 | 19.6 |
| 1 −4 2 | 1.5629 | 59.06 | 2 | 24.0 | 1.0 | 6.5 | 1.2 |
| 2 −2 2 | 1.5572 | 59.29 | 2 | 53.7 | 4.9 | 12.7 | 4.4 |
| 1 3 −4 | 1.5560 | 59.34 | 2 | 48.6 | 4.0 | 6.7 | 1.2 |
| 0 4 −3 | 1.5491 | 59.64 | 2 | 45.4 | 3.4 | 4.4 | 0.5 |
| 3 0 −2 | 1.5412 | 59.98 | 2 | 6.3 | 0.1 | 12.9 | 4.5 |
| 1 0 −4 | 1.5386 | 60.09 | 2 | 53.3 | 4.7 | 17.5 | 8.4 |
| −3 1 1 | 1.5364 | 60.18 | 2 | 0.8 | 0.0 | 8.8 | 2.1 |
| 0 1 −4 | 1.5322 | 60.36 | 2 | 28.8 | 1.3 | 6.5 | 1.1 |
| 2 −1 2 | 1.5295 | 60.48 | 2 | 37.1 | 2.2 | 13.6 | 5.0 |
| 2 2 −4 | 1.5290 | 60.50 | 2 | 27.8 | 1.3 | 6.6 | 1.2 |
| 0 3 −4 | 1.5204 | 60.88 | 2 | 58.0 | 5.4 | 11.6 | 3.6 |
| 3 0 −1 | 1.5166 | 61.05 | 2 | 58.0 | 5.3 | 11.9 | 3.8 |
| 2 1 1 | 1.5110 | 61.30 | 2 | 6.1 | 0.1 | 14.6 | 5.6 |
| −3 1 2 | 1.5097 | 61.36 | 2 | 60.4 | 5.7 | 19.1 | 9.6 |
| 1 −4 0 | 1.5087 | 61.40 | 2 | 38.0 | 2.3 | 19.4 | 9.9 |
| 2 2 0 | 1.5083 | 61.42 | 2 | 24.1 | 0.9 | 14.0 | 5.1 |
| 2 3 −2 | 1.5024 | 61.69 | 2 | 28.0 | 1.2 | 9.9 | 2.6 |
| 2 3 −3 | 1.5022 | 61.70 | 2 | 58.7 | 5.3 | 27.7 | 20.1 |
| 1 4 −2 | 1.4923 | 62.15 | 2 | 31.8 | 1.5 | 6.1 | 1.0 |
| 1 0 3 | 1.4833 | 62.57 | 2 | 38.1 | 2.2 | 23.1 | 13.7 |
| 2 −3 2 | 1.4798 | 62.74 | 2 | 9.1 | 0.1 | 17.9 | 8.2 |
| 1 4 −3 | 1.4794 | 62.76 | 2 | 35.2 | 1.8 | 13.9 | 4.9 |
| 3 1 −2 | 1.4701 | 63.20 | 2 | 41.7 | 2.5 | 17.9 | 8.1 |
| 3 0 −3 | 1.4568 | 63.85 | 2 | 47.3 | 3.2 | 2.8 | 0.2 |
| −3 2 1 | 1.4557 | 63.90 | 2 | 41.4 | 2.5 | 7.0 | 1.2 |
| 3 −1 0 | 1.4548 | 63.94 | 2 | 45.8 | 3.0 | 4.9 | 0.6 |
| 0 4 0 | 1.4504 | 64.16 | 2 | 17.5 | 0.4 | 22.2 | 12.2 |
| −1 2 3 | 1.4423 | 64.56 | 2 | 15.6 | 0.3 | 18.7 | 8.6 |
| −1 3 2 | 1.4394 | 64.71 | 2 | 35.4 | 1.7 | 20.0 | 9.8 |
| 3 1 −3 | 1.4374 | 64.81 | 2 | 39.4 | 2.2 | 10.0 | 2.4 |
| 1 −4 3 | 1.4280 | 65.29 | 2 | 55.2 | 4.2 | 19.6 | 9.3 |
| 3 −2 0 | 1.4258 | 65.40 | 2 | 29.8 | 1.2 | 5.0 | 0.6 |
| −2 2 3 | 1.4208 | 65.66 | 2 | 28.1 | 1.1 | 10.6 | 2.7 |
| 2 0 2 | 1.4114 | 66.16 | 2 | 35.5 | 1.7 | 20.9 | 10.4 |
| 1 4 −1 | 1.4069 | 66.39 | 2 | 51.0 | 3.4 | 22.6 | 12.0 |
| 3 1 −1 | 1.4067 | 66.40 | 2 | 40.1 | 2.1 | 19.2 | 8.7 |
| 2 −4 1 | 1.4047 | 66.51 | 2 | 19.1 | 0.5 | 6.6 | 1.0 |
| 2 3 −1 | 1.4046 | 66.51 | 2 | 47.8 | 3.0 | 18.9 | 8.4 |
| 2 3 −4 | 1.4040 | 66.55 | 2 | 28.6 | 1.1 | 15.9 | 5.9 |
| −2 3 2 | 1.3994 | 66.80 | 2 | 5.5 | 0.0 | 7.3 | 1.2 |
| 0 0 4 | 1.3979 | 66.88 | 2 | 52.4 | 3.6 | 11.3 | 3.0 |
| 3 0 0 | 1.3969 | 66.93 | 2 | 12.7 | 0.2 | 21.4 | 10.6 |
| −3 2 2 | 1.3922 | 67.19 | 2 | 24.1 | 0.7 | 7.1 | 1.2 |
| 2 −4 0 | 1.3905 | 67.28 | 2 | 53.8 | 3.7 | 21.5 | 10.7 |
| −3 1 3 | 1.3896 | 67.33 | 2 | 18.9 | 0.5 | 31.4 | 22.8 |
| 0 4 −4 | 1.3800 | 67.86 | 2 | 12.0 | 0.2 | 18.8 | 8.1 |
| 1 4 −4 | 1.3753 | 68.13 | 2 | 41.6 | 2.2 | 12.8 | 3.8 |
| −1 1 4 | 1.3553 | 69.27 | 2 | 21.8 | 0.6 | 14.9 | 5.0 |
| −2 1 4 | 1.3537 | 69.37 | 2 | 35.4 | 1.5 | 11.8 | 3.1 |
| 1 3 1 | 1.3493 | 69.62 | 2 | 17.6 | 0.4 | 10.7 | 2.5 |
| 1 2 −5 | 1.3481 | 69.70 | 2 | 53.6 | 3.4 | 10.4 | 2.4 |
| −1 4 1 | 1.3481 | 69.70 | 2 | 43.7 | 2.3 | 17.7 | 6.9 |

### Limits

As a test, six supercells were drawn from the harmonic phonons' own distribution of displacements, with zero-point motion. This is the rms force that the harmonic constants miss in them, as a share of the whole, at the first of 100, 300 and 600 K where it passes 40%. The test's supercell is smaller than the phonons', and has harmonic constants of its own. A large share need not shift an element's mean frequency much.

| T (K) | All atoms of S1 | B | O | F | Sn |
| --- | --- | --- | --- | --- | --- |
| 600 | 44% | 30% | 38% | 52% | 47% |

Texture, absorption, anomalous scattering and diffuse scattering are left out. Neutrons are strongly absorbed by natural B, and that absorption is left out. With the force constants interpolated between the supercell's own wave vectors, S1 has imaginary modes down to 0.30i THz, which are left out of any sum that meets them. At q = (−1/15, 1/15, 1/15) in the conventional cell's reciprocal axes, interpolation gives 0.30i THz, and a supercell that holds that wave vector gives 0.27 THz. So that mode is an artefact of the interpolation. In S1 44% of the rms force at 600 K isn't harmonic, so its values at that temperature and above are rough. No separate long-range electric term is added to the phonons, so the splitting of longitudinal from transverse optical modes is missing at Γ and rough near it.

## Local structure and the atoms' vibrations of polymorph S1

The phonons here are calculated in the learned interatomic potential that was used for the structure search.

Total scattering and X-ray absorption fine structure see distances between atoms, blurred by vibration. Neighbours tend to move together, so the blur is less than their separate motions would give. For two atoms joined by the unit vector d, the mean square relative displacement is σ² = d·U₁·d + d·U₂·d − 2⟨(d·u₁)(d·u₂)⟩, where U is an atom's own mean square displacement and the last term is summed over all the phonons with their phases.

### Polymorph S1

The phonons are the learned potential's, from a supercell of 2470 atoms and a mesh of 14×10×10 wave vectors. Distances are those of its static structure, with no thermal expansion.

#### Near contacts

Each row is a set of contacts that symmetry makes equal, in the first shell of its two elements. Two elements are listed if their shortest distance is within 1.25 times the larger of their nearest-neighbour distances. A shell ends at the widest gap in their distances that begins within 1.35 times the shortest. σ² is in Å². The last column is the share of the two atoms' separate motion at 300 K that their moving together removes.

| Pair | Length (Å) | In the primitive cell | σ² at 20 K | σ² at 100 K | σ² at 200 K | σ² at 300 K | σ² at 450 K | σ² at 600 K | Correlation |
| --- | --- | --- | --- | --- | --- | --- | --- | --- | --- |
| B–O | 1.447 | 1 | 0.0026 | 0.0026 | 0.0026 | 0.0027 | 0.0030 | 0.0034 | 91% |
| B–O | 1.457 | 1 | 0.0026 | 0.0027 | 0.0027 | 0.0028 | 0.0031 | 0.0035 | 90% |
| B–F | 1.382 | 1 | 0.0023 | 0.0023 | 0.0023 | 0.0024 | 0.0026 | 0.0028 | 91% |
| B–F | 1.396 | 1 | 0.0025 | 0.0025 | 0.0025 | 0.0026 | 0.0029 | 0.0032 | 95% |
| B–F | 1.399 | 1 | 0.0025 | 0.0025 | 0.0026 | 0.0027 | 0.0030 | 0.0034 | 93% |
| B–F | 1.401 | 1 | 0.0025 | 0.0025 | 0.0026 | 0.0026 | 0.0029 | 0.0033 | 94% |
| B–F | 1.407 | 1 | 0.0025 | 0.0025 | 0.0026 | 0.0027 | 0.0029 | 0.0033 | 91% |
| B–F | 1.438 | 1 | 0.0028 | 0.0029 | 0.0030 | 0.0031 | 0.0035 | 0.0041 | 89% |
| Sn–O | 2.228 | 1 | 0.0030 | 0.0034 | 0.0047 | 0.0061 | 0.0085 | 0.0111 | 77% |
| Sn–F | 2.123 | 1 | 0.0030 | 0.0031 | 0.0038 | 0.0049 | 0.0067 | 0.0086 | 87% |
| Sn–F | 2.123 | 1 | 0.0030 | 0.0032 | 0.0039 | 0.0049 | 0.0068 | 0.0087 | 88% |
| Sn–F | 2.136 | 1 | 0.0030 | 0.0032 | 0.0040 | 0.0051 | 0.0070 | 0.0090 | 86% |
| Sn–F | 2.146 | 1 | 0.0032 | 0.0035 | 0.0045 | 0.0059 | 0.0082 | 0.0107 | 84% |
| Sn–F | 2.316 | 1 | 0.0042 | 0.0055 | 0.0085 | 0.0119 | 0.0173 | 0.0227 | 66% |

Where a shell is narrow, a measurement sees its thermal σ² and the static variance of its lengths added together. By kind, and split at any gap of over 0.2 Å, these are:

| Pair | Contacts in the primitive cell | Mean length (Å) | Static variance (Å²) | Thermal σ² at 20 K (Å²) | At 300 K | Range of lengths (Å) | Range of σ² at 300 K |
| --- | --- | --- | --- | --- | --- | --- | --- |
| B–O | 2 | 1.452 | 0.0000 | 0.0026 | 0.0028 | 1.447 to 1.457 | 0.0027 to 0.0028 |
| B–F | 6 | 1.404 | 0.0003 | 0.0025 | 0.0027 | 1.382 to 1.438 | 0.0024 to 0.0031 |
| Sn–O | 1 | 2.228 | 0.0000 | 0.0030 | 0.0061 | 2.228 to 2.228 | 0.0061 to 0.0061 |
| Sn–F | 5 | 2.169 | 0.0055 | 0.0033 | 0.0065 | 2.123 to 2.316 | 0.0049 to 0.0119 |

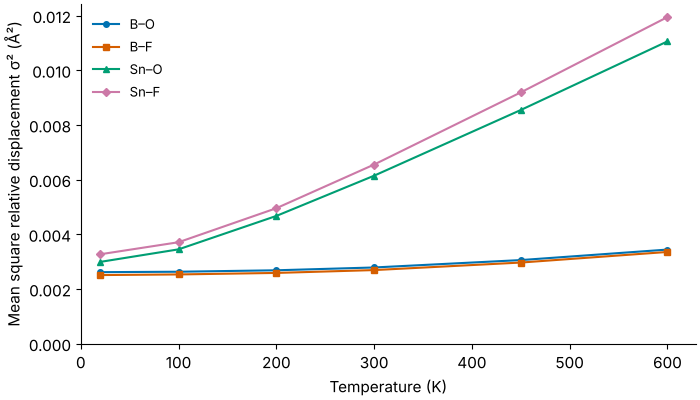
The mean σ² of each kind of near contact in S1. A stiff bond has a small value that rises slowly.

#### Pair distribution

Every pair within 13.5 Å adds a Gaussian of variance σ² at its distance. With ρᵢⱼ(r) the pairs of two elements per Å and per atom, each counted from both of its atoms, ρ the atoms per Å³ and w an element's weight, G(r) = Σ wᵢ·wⱼ·ρᵢⱼ(r)/(⟨w⟩²·r) − 4πr·ρ. Here ρ = 1/13.354. For X-rays w is taken as the atomic number, and for neutrons it is the natural element's scattering length in pymatgen's table. At 300 K, in 1/Å²:

| r (Å) | X-rays | neutrons |
| --- | --- | --- |
| 1.20 | −1.13 | −1.13 |
| 1.30 | −1.05 | −0.44 |
| 1.40 | −0.10 | 4.13 |
| 1.50 | −1.02 | 0.43 |
| 1.60 | −1.50 | −1.47 |
| 1.70 | −1.60 | −1.60 |
| 1.80 | −1.69 | −1.69 |
| 1.90 | −1.77 | −1.78 |
| 2.00 | −1.18 | −1.52 |
| 2.10 | 1.42 | −0.16 |
| 2.20 | 1.55 | 1.09 |
| 2.30 | 0.66 | 2.70 |
| 2.40 | −0.66 | 0.42 |
| 2.50 | −1.20 | −0.94 |
| 2.60 | −0.82 | −0.23 |
| 2.70 | −0.45 | 0.36 |
| 2.80 | −0.32 | 0.68 |
| 2.90 | −0.36 | 0.47 |
| 3.00 | −0.44 | −0.08 |
| 3.10 | −0.63 | −0.52 |
| 3.20 | −0.75 | −0.56 |
| 3.30 | −0.78 | −0.33 |
| 3.40 | −0.83 | −0.20 |
| 3.50 | −0.75 | −0.10 |
| 3.60 | −0.34 | 0.05 |
| 3.70 | 1.67 | 0.00 |
| 3.80 | 3.81 | −0.15 |
| 3.90 | 2.18 | −0.38 |
| 4.00 | 0.31 | −0.50 |
| 4.10 | −0.47 | −0.40 |
| 4.20 | −1.05 | −0.31 |
| 4.30 | −1.39 | −0.47 |
| 4.40 | −1.02 | −0.46 |
| 4.50 | 0.06 | −0.03 |
| 4.60 | 1.30 | 0.52 |
| 4.70 | 2.28 | 0.98 |
| 4.80 | 2.28 | 1.14 |
| 4.90 | 1.21 | 0.89 |
| 5.00 | −0.04 | 0.49 |
| 5.10 | −0.84 | 0.14 |
| 5.20 | −1.16 | −0.05 |
| 5.30 | −1.12 | −0.08 |
| 5.40 | −0.97 | −0.09 |
| 5.50 | −0.97 | −0.21 |
| 5.60 | −1.17 | −0.38 |
| 5.70 | −1.38 | −0.52 |
| 5.80 | −1.45 | −0.60 |
| 5.90 | −1.41 | −0.60 |
| 6.00 | −1.45 | −0.56 |
| 6.10 | −1.60 | −0.53 |
| 6.20 | −1.65 | −0.52 |
| 6.30 | −1.25 | −0.46 |
| 6.40 | −0.18 | −0.18 |
| 6.50 | 1.37 | 0.41 |
| 6.60 | 2.99 | 1.07 |
| 6.70 | 4.11 | 1.48 |
| 6.80 | 4.02 | 1.43 |
| 6.90 | 2.77 | 1.00 |
| 7.00 | 1.28 | 0.50 |
| 7.10 | 0.40 | 0.26 |
| 7.20 | 0.29 | 0.29 |
| 7.30 | 0.62 | 0.42 |
| 7.40 | 0.94 | 0.48 |
| 7.50 | 0.99 | 0.43 |
| 7.60 | 0.62 | 0.21 |
| 7.70 | −0.19 | −0.21 |
| 7.80 | −1.22 | −0.74 |
| 7.90 | −2.07 | −1.20 |
| 8.00 | −2.49 | −1.48 |

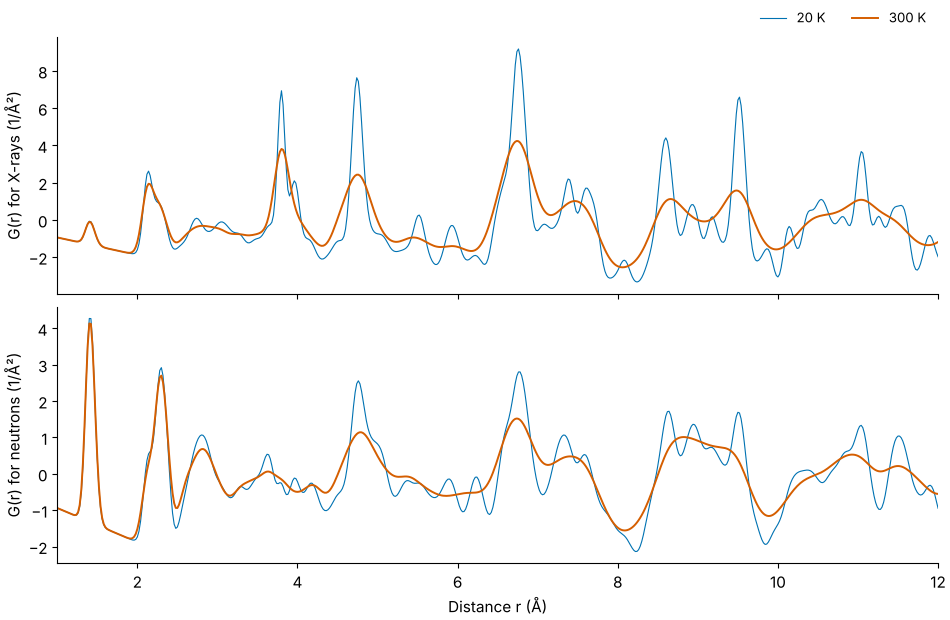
The reduced pair distribution function of S1 at 20 and 300 K, weighted for X-rays and for neutrons. The peaks' widths come from harmonic vibration alone, with no instrument's blur.

#### Kinetic energies and isotopes

An atom's kinetic energy K is half of its share of every mode's energy, and its mean force constant is its mass times its mean square angular frequency. K exceeds the classical 3kT/2 by an amount that, when hot, goes as the force constant over the mass, so among one element's sites the stiffest draws the heavy isotopes most. Modes too soft to count elsewhere are given their classical energy here. For a nominal isotope one unit heavier than the element's mean mass m, whether or not it has one, ln β = (K/kT − 3/2)/(m + 1), to first order in the mass. For the first site below at 300 K that is (89.140/25.852 − 1.5)/(10.81 + 1) = 164.95×10⁻³. Between two phases at equilibrium the difference of their 1000 ln β is the vibrational part of the fractionation, per thousand. In the heaviest elements the nucleus's size matters more.

| Element | Atoms | Nearest neighbour (Å) | K at 20 K (meV) | K at 300 K | K at 600 K | Force constant (N/m) | 1000 ln β at 300 K | At 600 K |
| --- | --- | --- | --- | --- | --- | --- | --- | --- |
| B | 1 | 1.382 | 84.219 | 89.140 | 108.695 | 588 | 164.95 | 51.00 |
| B | 1 | 1.399 | 84.207 | 89.225 | 108.734 | 589 | 165.23 | 51.06 |
| O | 1 | 1.447 | 55.090 | 65.848 | 93.432 | 432 | 61.60 | 18.06 |
| F | 1 | 2.123 | 25.260 | 44.905 | 80.733 | 97 | 11.85 | 3.07 |
| F | 1 | 1.438 | 33.261 | 50.549 | 84.025 | 203 | 22.77 | 6.26 |
| F | 1 | 1.399 | 32.558 | 50.925 | 84.384 | 216 | 23.50 | 6.60 |
| F | 1 | 1.396 | 32.679 | 51.163 | 84.543 | 222 | 23.96 | 6.76 |
| F | 1 | 1.401 | 31.852 | 50.743 | 84.285 | 213 | 23.14 | 6.51 |
| F | 1 | 2.123 | 26.240 | 45.177 | 80.871 | 101 | 12.38 | 3.21 |
| F | 1 | 1.382 | 32.878 | 51.531 | 84.840 | 233 | 24.67 | 7.04 |
| F | 1 | 1.407 | 32.362 | 50.969 | 84.414 | 217 | 23.58 | 6.63 |
| Sn | 1 | 2.123 | 10.164 | 40.149 | 78.262 | 135 | 0.44 | 0.11 |
| Sn | 1 | 2.123 | 11.077 | 40.354 | 78.369 | 155 | 0.51 | 0.13 |

### Limits

As a test, six supercells were drawn from the harmonic phonons' own distribution of displacements, with zero-point motion. This is the rms force that the harmonic constants miss in them, as a share of the whole, at the first of 100, 300 and 600 K where it passes 40%. The test's supercell is smaller than the phonons', and has harmonic constants of its own. A large share need not shift an element's mean frequency much.

| T (K) | All atoms of S1 | B | O | F | Sn |
| --- | --- | --- | --- | --- | --- |
| 600 | 44% | 30% | 38% | 52% | 47% |

The motion is harmonic, so the peaks are symmetric. These values have no error bar of their own. With the force constants interpolated between the supercell's own wave vectors, S1 has imaginary modes down to 0.30i THz, which are left out of any sum that meets them. At q = (−1/15, 1/15, 1/15) in the conventional cell's reciprocal axes, interpolation gives 0.30i THz, and a supercell that holds that wave vector gives 0.27 THz. So that mode is an artefact of the interpolation. In S1 44% of the rms force at 600 K isn't harmonic, so its values at that temperature and above are rough. No separate long-range electric term is added to the phonons, so the splitting of longitudinal from transverse optical modes is missing at Γ and rough near it. Neutrons are strongly absorbed by natural B, and that absorption is left out.

## Optical properties of Sn2B2OF8 in polymorph S1

It is one ordered structure, in space group P1.

#### Set-up

The cell has 13 atoms, and these vectors in Å, which fix the axes x, y and z and all fractional coordinates: a₁ = (4.6123, 0.0729, 0.0260); a₂ = (-0.7287, 6.4822, -0.0481); a₃ = (-2.2893, -2.9688, 5.5415). The ground state is that of r²SCAN+rVV10 in VASP, at 600 eV on a 6×4×4 mesh, with 96 valence electrons.

```
       N       E                     dE             d eps       ncg     rms          rms(c)
DAV:   1    -0.127162117004E+03   -0.12716E+03   -0.30786E+00 11744   0.259E+01    0.131E+00
DAV:   2    -0.127166679640E+03   -0.45626E-02   -0.37208E-01 11880   0.718E+00    0.865E-01
DAV:   3    -0.127176370385E+03   -0.96907E-02   -0.14998E-01 11296   0.439E+00    0.522E-01
DAV:   4    -0.127174378395E+03    0.19920E-02   -0.24020E-02 11976   0.217E+00    0.302E-01
DAV:   5    -0.127175257611E+03   -0.87922E-03   -0.11982E-02 12544   0.152E+00    0.118E-01
DAV:   6    -0.127175142613E+03    0.11500E-03   -0.10837E-03 10888   0.488E-01    0.610E-02
DAV:   7    -0.127175185667E+03   -0.43055E-04   -0.71636E-04 11360   0.339E-01    0.235E-02
DAV:   8    -0.127175199770E+03   -0.14103E-04   -0.10165E-04  9840   0.130E-01    0.186E-02
DAV:   9    -0.127175194282E+03    0.54881E-05   -0.58768E-05  8760   0.111E-01    0.925E-03
DAV:  10    -0.127175184169E+03    0.10113E-04   -0.13711E-05  6504   0.515E-02    0.316E-03
DAV:  11    -0.127175182153E+03    0.20162E-05   -0.27202E-06  5064   0.466E-02
   1 F= -.12717518E+03 E0= -.12717518E+03  d E =-.155017E-18
```

Its density was then held while many empty bands were found on other meshes. ε₂ is the sum of the squared dipoles of all the vertical transitions at each energy, integrated by tetrahedra, and ε₁ follows from it by the Kramers–Kronig relation. This treats electrons and holes as independent, so it has no excitons, no local fields and no transitions that need a phonon. These are the optical run's main settings.

```
ENCUT = 600
NBANDS = 111
ISMEAR = -5
SIGMA = 0.03
METAGGA = R2SCAN
LUSE_VDW = True
BPARAM = 11.95
CPARAM = 0.0093
ICHARG = 11
LOPTICS = True
OMEGAMAX = 120
NEDOS = 12001
CSHIFT = 1e-06
```

#### Convergence

On the 5×4×4 mesh VASP's real part begins with the static tensor:

```
  frequency dependent      REAL DIELECTRIC FUNCTION (independent particle, no local field effects) density-density
     E(ev)        X           Y           Z          XY          YZ          ZX
    0.000000    2.759244    2.888797    2.822869   -0.030300    0.081189   -0.026316
```

On the 7×5×5 mesh VASP's real part begins with the static tensor:

```
  frequency dependent      REAL DIELECTRIC FUNCTION (independent particle, no local field effects) density-density
     E(ev)        X           Y           Z          XY          YZ          ZX
    0.000000    2.761601    2.890678    2.824340   -0.030555    0.082308   -0.026366
```

| Mesh | Distinct points | Bands | Complete to (eV) | Least direct gap (eV) | ε₁(0) along x | Along y | Along z | Mean |
| --- | --- | --- | --- | --- | --- | --- | --- | --- |
| 5×4×4 | 42 | 112 | 30.28 | 4.821 | 2.759 | 2.889 | 2.823 | 2.824 |
| 7×5×5 | 88 | 112 | 30.22 | 4.831 | 2.762 | 2.891 | 2.824 | 2.826 |

A run is complete up to its top band's lowest level, measured from the valence top. VASP rounds the number of bands up to suit its processors, so two meshes can have unlike numbers. The finer mesh is the one used from here on. As a check, the static limit was also summed directly from the dipoles at the mesh's points, as ε = 1 + (8π e²/V) Σ w r²/ΔE, where r² is the squared dipole as a mean over x, y and z, with e² = 14.400 eV Å, V = 165.77 Å³ and w each point's weight with its spins. That gives 2.828, against 2.826 from VASP. Up to 28 eV, where both runs are complete, this sum is 2.740 on the coarser mesh and 2.740 on the finer. The table shows how this sum and the oscillator strengths build up with the transitions' energy.

| Up to (eV) | ε₁(0) so far | Electrons' worth of strength |
| --- | --- | --- |
| 5 | 1.070 | 0.20 |
| 6 | 1.345 | 1.21 |
| 7 | 1.619 | 2.59 |
| 8 | 1.828 | 4.00 |
| 9 | 1.973 | 5.26 |
| 10 | 2.075 | 6.36 |
| 11 | 2.132 | 7.11 |
| 12 | 2.176 | 7.81 |
| 14 | 2.253 | 9.39 |
| 16 | 2.360 | 12.27 |
| 18 | 2.467 | 16.00 |
| 20 | 2.557 | 19.92 |
| 22 | 2.625 | 23.47 |
| 24 | 2.671 | 26.42 |
| 26 | 2.707 | 29.11 |
| 28 | 2.740 | 31.95 |
| 30 | 2.761 | 34.12 |
| all | 2.828 | 46.14 |

A complete set of bands would give about the cell's 96 electrons, so 50 are missing, all in transitions above 30.22 eV. One electron's strength at the energy ΔE adds (4π e² ħ²/mV)/ΔE² = 8.32 eV²/ΔE² to the static permittivity. So the permittivity here is too low, by at most 50 × 8.32/30.22² = 0.45, and by less as far as those transitions lie higher.

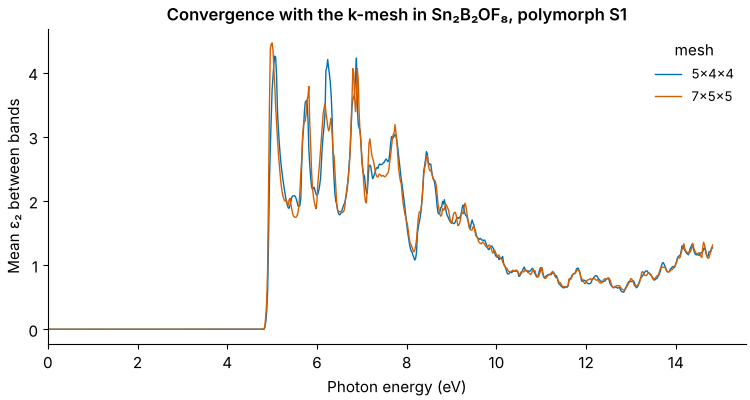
The mean ε₂ of transitions between bands on each k-mesh, as calculated, with no shift and no further smoothing.

#### The gap

The band edges were sought on the finer mesh and in a further run at the held density, at Γ and at the band edges' own points. These are VASP's levels in eV round the gap, where the edges and the least direct gap lie.

```
 k-point     2 :       0.0000    0.5000   -0.5000
  band No.  band energies     occupation
     47      -0.2750      2.00000
     48       0.9555      2.00000
     49       5.7761      0.00000
     50       6.4645      0.00000
 k-point     3 :       0.3333    0.0000    0.0000
  band No.  band energies     occupation
     47      -0.0691      2.00000
     48       0.7751      2.00000
     49       5.6575      0.00000
     50       6.3296      0.00000
```

So r²SCAN+rVV10 has the valence top at (0, 0.5, -0.5) and the conduction bottom at (0.333, 0, 0), and its gap is 5.6575 − 0.9555 = 4.702 eV. The least direct gap is 4.821 eV, at (0, 0.5, -0.5).

A semilocal functional tends to make gaps too narrow, so the levels were calculated again in the hybrid HSE06. A gap needs fewer k-points than a spectrum does. It was run at 500 eV on a 3×3×3 mesh, with the band edges' own points added at no weight where the mesh lacks them. r²SCAN was run first with the same settings and no rVV10, to give the starting orbitals and a gap to compare with.

```
 k-point    15 :       0.0000    0.5000   -0.5000
  band No.  band energies     occupation
     47      -0.2651      2.00000
     48       0.9637      2.00000
     49       5.8251      0.00000
     50       6.5203      0.00000
 k-point     2 :       0.3333    0.0000    0.0000
  band No.  band energies     occupation
     47      -0.0571      2.00000
     48       0.7840      2.00000
     49       5.7052      0.00000
     50       6.3803      0.00000
```

Its gap is 5.7052 − 0.9637 = 4.741 eV, and its least direct gap among these few points 4.861 eV. The hybrid then took these settings and cycles.

```
ENCUT = 500
NBANDS = 56
GGA = PE
LHFCALC = True
HFSCREEN = 0.20787
PRECFOCK = Fast
```

```
       N       E                     dE             d eps       ncg     rms          rms(c)
DAV:   1    -0.913379173876E+02   -0.91338E+02   -0.23709E+00  2728   0.114E+01    0.703E-01
DAV:   2    -0.913756212853E+02   -0.37704E-01   -0.26625E-01  3222   0.603E+00    0.643E-01
DAV:   3    -0.913776366518E+02   -0.20154E-02   -0.13082E-02  2774   0.125E+00    0.500E-01
DAV:   4    -0.913785529469E+02   -0.91630E-03   -0.28854E-03  2084   0.640E-01    0.364E-01
DAV:   5    -0.913792945499E+02   -0.74160E-03   -0.94363E-04  1458   0.543E-01    0.271E-01
DAV:   6    -0.913797658348E+02   -0.47128E-03   -0.50256E-04  1048   0.556E-01    0.201E-01
DAV:   7    -0.913800878273E+02   -0.32199E-03   -0.89902E-04  1106   0.573E-01    0.150E-01
DAV:   8    -0.913803150557E+02   -0.22723E-03   -0.66264E-04  1030   0.544E-01    0.113E-01
DAV:   9    -0.913804655356E+02   -0.15048E-03   -0.38758E-04  1000   0.528E-01    0.854E-02
DAV:  10    -0.913805636154E+02   -0.98080E-04   -0.31409E-04   940   0.504E-01
   1 F= -.91380564E+02 E0= -.91380564E+02  d E =-.232250E-21
```

These are its levels at every point that was run.

```
 k-point     1 :       0.0000    0.0000    0.0000
  band No.  band energies     occupation
     47      -1.3667      2.00000
     48       0.4995      2.00000
     49       6.1368      0.00000
     50       7.5210      0.00000
 k-point     2 :       0.3333    0.0000    0.0000
  band No.  band energies     occupation
     47      -0.6600      2.00000
     48       0.3306      2.00000
     49       5.9394      0.00000
     50       6.6487      0.00000
 k-point     3 :       0.0000    0.3333    0.0000
  band No.  band energies     occupation
     47      -1.0441      2.00000
     48      -0.0077      2.00000
     49       6.3457      0.00000
     50       7.0949      0.00000
 k-point     4 :       0.3333    0.3333    0.0000
  band No.  band energies     occupation
     47      -0.4719      2.00000
     48       0.0432      2.00000
     49       6.3967      0.00000
     50       6.7274      0.00000
 k-point     5 :      -0.3333    0.3333    0.0000
  band No.  band energies     occupation
     47      -0.6964      2.00000
     48       0.3176      2.00000
     49       6.4213      0.00000
     50       6.8853      0.00000
 k-point     6 :       0.0000    0.0000    0.3333
  band No.  band energies     occupation
     47      -0.9563      2.00000
     48       0.0616      2.00000
     49       6.4228      0.00000
     50       7.1425      0.00000
 k-point     7 :       0.3333    0.0000    0.3333
  band No.  band energies     occupation
     47      -0.3922      2.00000
     48       0.1048      2.00000
     49       6.3614      0.00000
     50       6.7606      0.00000
 k-point     8 :      -0.3333    0.0000    0.3333
  band No.  band energies     occupation
     47      -0.6349      2.00000
     48       0.3002      2.00000
     49       6.2673      0.00000
     50       6.8136      0.00000
 k-point     9 :       0.0000    0.3333    0.3333
  band No.  band energies     occupation
     47      -0.7101      2.00000
     48      -0.0167      2.00000
     49       6.2338      0.00000
     50       6.9744      0.00000
 k-point    10 :       0.3333    0.3333    0.3333
  band No.  band energies     occupation
     47      -0.5253      2.00000
     48       0.3373      2.00000
     49       6.3085      0.00000
     50       6.9939      0.00000
 k-point    11 :      -0.3333    0.3333    0.3333
  band No.  band energies     occupation
     47      -0.4708      2.00000
     48       0.0020      2.00000
     49       6.2915      0.00000
     50       6.8484      0.00000
 k-point    12 :       0.0000   -0.3333    0.3333
  band No.  band energies     occupation
     47      -1.0243      2.00000
     48       0.5059      2.00000
     49       6.0619      0.00000
     50       6.9855      0.00000
 k-point    13 :       0.3333   -0.3333    0.3333
  band No.  band energies     occupation
     47      -0.5554      2.00000
     48       0.2891      2.00000
     49       6.0183      0.00000
     50       6.7477      0.00000
 k-point    14 :      -0.3333   -0.3333    0.3333
  band No.  band energies     occupation
     47      -0.5649      2.00000
     48       0.2294      2.00000
     49       5.9870      0.00000
     50       6.7894      0.00000
 k-point    15 :       0.0000    0.5000   -0.5000
  band No.  band energies     occupation
     47      -0.8787      2.00000
     48       0.5087      2.00000
     49       6.0369      0.00000
     50       6.7856      0.00000
```

The valence top lies at (0, 0.5, -0.5) and the conduction bottom at (0.333, 0, 0), so the gap is 5.9394 − 0.5087 = 5.431 eV. Among these points the least direct gap is 5.528 eV, at (0, 0.5, -0.5). At the same settings the hybrid thus changes the gap by +0.689 eV. Those settings, with no rVV10, a lower cutoff and fewer points, take the gap from r²SCAN+rVV10's 4.702 to 4.742 eV, which no error bar here covers. Against the gap of the spectrum's own bands, HSE06's lies 5.4307 − 4.7020 = 0.7287 eV higher. Moving all their empty levels up by that puts their least direct gap at 4.821 + 0.729 = 5.55 eV.

For an error bar both were run again on a 3×2×2 mesh. First r²SCAN, then HSE06:

```
 k-point     7 :       0.0000    0.5000    0.5000
  band No.  band energies     occupation
     47      -0.2652      2.00000
     48       0.9639      2.00000
     49       5.8253      0.00000
     50       6.5203      0.00000
 k-point     2 :       0.3333    0.0000    0.0000
  band No.  band energies     occupation
     47      -0.0572      2.00000
     48       0.7842      2.00000
     49       5.7054      0.00000
     50       6.3806      0.00000
```

```
 k-point     7 :       0.0000    0.5000    0.5000
  band No.  band energies     occupation
     47      -0.8793      2.00000
     48       0.5070      2.00000
     49       6.0387      0.00000
     50       6.7862      0.00000
 k-point     2 :       0.3333    0.0000    0.0000
  band No.  band energies     occupation
     47      -0.6599      2.00000
     48       0.3297      2.00000
     49       5.9406      0.00000
     50       6.6493      0.00000
```

Here the gaps are 5.7054 − 0.9639 = 4.742 eV and 5.9406 − 0.5070 = 5.434 eV, so the hybrid's change is +0.692 eV. HSE06's gaps on the two meshes differ by |5.4307 − 5.4336| = 0.0029 eV.

Heavy atoms' orbitals make up part of the band edges, so r²SCAN was also run with spinors and spin–orbit coupling, self-consistently on a 3×2×2 mesh with the band edges' own points added. Without the coupling it gave edges that are already printed above. These are the edges with it, where each level holds one electron.

```
 k-point    10 :       0.0000    0.5000    0.5000
  band No.  band energies     occupation
     93      -0.2660      1.00000
     94      -0.2660      1.00000
     95       0.9612      1.00000
     96       0.9612      1.00000
     97       5.7850      0.00000
     98       5.7850      0.00000
     99       6.4706      0.00000
    100       6.4706      0.00000
 k-point     2 :       0.3333    0.0000    0.0000
  band No.  band energies     occupation
     93      -0.0616      1.00000
     94      -0.0569      1.00000
     95       0.7771      1.00000
     96       0.7867      1.00000
     97       5.6479      0.00000
     98       5.6760      0.00000
     99       6.3067      0.00000
    100       6.3560      0.00000
```

The gap goes from 5.7054 − 0.9639 = 4.742 eV to 5.6479 − 0.9612 = 4.687 eV, a change of -0.055 eV. Added to HSE06's gap, that gives 5.38 eV. The spectrum below leaves the coupling out.

#### Which transitions are allowed

A transition's oscillator strength along an axis is f = ΔE |r|² / (ħ²/2m), with r the dipole between its two states, read from VASP's file WAVEDER. It is added up over degenerate levels, for one spin. ħ²/2m is 3.810 eV Å². Here and below, physical constants are CODATA's. V1 is the highest filled band and C1 the lowest empty one. Here a transition counts as allowed if f reaches 0.05 along some axis, as forbidden if it stays under 0.001, and as weak in between. These are the lowest at the points of the further run, among those from at most the 11 highest filled bands to at most the 7 lowest empty ones, with r²SCAN+rVV10's own energies.

At (0, -0.4, 0.4):

| ΔE (eV) | From | To | r² along x, y, z (Å²) | f along x | f along y | f along z | Kind |
| --- | --- | --- | --- | --- | --- | --- | --- |
| 4.831 | V1 (F p 41%, Sn s 38% and Sn p 11%) | C1 (Sn p 60% and F p 16%) | 0.0334, 0.6944, 0.9414 | 0.0423 | 0.8806 | 1.1938 | allowed |
| 5.585 | V1 (F p 41%, Sn s 38% and Sn p 11%) | C2 (Sn p 64% and F p 16%) | 0.0153, 0.0279, 0.0662 | 0.0224 | 0.0410 | 0.0970 | allowed |
| 6.094 | V2 (F p 43%, Sn s 25% and O p 24%) | C1 (Sn p 60% and F p 16%) | 0.0002, 0.0083, 0.0996 | 0.0003 | 0.0133 | 0.1593 | allowed |
| 6.250 | V3 (O p 62% and F p 31%) | C1 (Sn p 60% and F p 16%) | 0.0011, 0.0004, 0.0089 | 0.0018 | 0.0006 | 0.0147 | weak |
| 6.385 | V1 (F p 41%, Sn s 38% and Sn p 11%) | C3 (Sn p 76% and F p 15%) | 0.0119, 0.1055, 0.1308 | 0.0200 | 0.1767 | 0.2192 | allowed |
| 6.781 | V1 (F p 41%, Sn s 38% and Sn p 11%) | C4 (Sn p 80% and F p 12%) | 0.3316, 0.0166, 0.0582 | 0.5902 | 0.0296 | 0.1035 | allowed |
| 6.848 | V2 (F p 43%, Sn s 25% and O p 24%) | C2 (Sn p 64% and F p 16%) | 0.0060, 0.5142, 0.2750 | 0.0107 | 0.9243 | 0.4942 | allowed |
| 6.997 | V1 (F p 41%, Sn s 38% and Sn p 11%) | C5 (Sn p 74% and F p 11%) | 0.0388, 0.1358, 0.2392 | 0.0713 | 0.2493 | 0.4393 | allowed |
| 7.004 | V3 (O p 62% and F p 31%) | C2 (Sn p 64% and F p 16%) | 0.0097, 0.0816, 0.0439 | 0.0179 | 0.1501 | 0.0807 | allowed |
| 7.139 | V4 (F p 93%) | C1 (Sn p 60% and F p 16%) | 0.0015, 0.0094, 0.0028 | 0.0029 | 0.0177 | 0.0052 | weak |
| 7.365 | V5 (F p 93%) | C1 (Sn p 60% and F p 16%) | 0.0248, 0.0065, 0.0124 | 0.0480 | 0.0125 | 0.0240 | weak |
| 7.448 | V6 (F p 83% and O p 14%) | C1 (Sn p 60% and F p 16%) | 0.0002, 0.0055, 0.0221 | 0.0005 | 0.0107 | 0.0432 | weak |

At (0, 0.5, -0.5):

| ΔE (eV) | From | To | r² along x, y, z (Å²) | f along x | f along y | f along z | Kind |
| --- | --- | --- | --- | --- | --- | --- | --- |
| 4.821 | V1 (F p 41%, Sn s 38% and Sn p 11%) | C1 (Sn p 60% and F p 16%) | 0.0322, 0.6605, 0.9797 | 0.0408 | 0.8357 | 1.2395 | allowed |
| 5.509 | V1 (F p 41%, Sn s 38% and Sn p 11%) | C2 (Sn p 63% and F p 15%) | 0.0151, 0.0274, 0.0571 | 0.0219 | 0.0396 | 0.0826 | allowed |
| 6.051 | V2 (F p 45%, Sn s 30% and O p 16%) | C1 (Sn p 60% and F p 16%) | 0.0000, 0.0006, 0.1180 | 0.0000 | 0.0009 | 0.1874 | allowed |
| 6.217 | V3 (O p 68% and F p 30%) | C1 (Sn p 60% and F p 16%) | 0.0003, 0.0024, 0.0007 | 0.0006 | 0.0039 | 0.0011 | weak |
| 6.382 | V1 (F p 41%, Sn s 38% and Sn p 11%) | C3 (Sn p 76% and F p 14%) | 0.0102, 0.1081, 0.1281 | 0.0170 | 0.1810 | 0.2146 | allowed |
| 6.740 | V2 (F p 45%, Sn s 30% and O p 16%) | C2 (Sn p 63% and F p 15%) | 0.0030, 0.6631, 0.3403 | 0.0053 | 1.1730 | 0.6019 | allowed |
| 6.791 | V1 (F p 41%, Sn s 38% and Sn p 11%) | C4 (Sn p 81% and F p 13%) | 0.3689, 0.0062, 0.0322 | 0.6576 | 0.0111 | 0.0573 | allowed |
| 6.905 | V3 (O p 68% and F p 30%) | C2 (Sn p 63% and F p 15%) | 0.0150, 0.0051, 0.0000 | 0.0272 | 0.0093 | 0.0000 | weak |
| 7.001 | V1 (F p 41%, Sn s 38% and Sn p 11%) | C5 (Sn p 73% and F p 11%) | 0.0053, 0.1581, 0.2593 | 0.0097 | 0.2905 | 0.4765 | allowed |
| 7.126 | V4 (F p 93%) | C1 (Sn p 60% and F p 16%) | 0.0008, 0.0104, 0.0018 | 0.0014 | 0.0195 | 0.0033 | weak |
| 7.361 | V5 (F p 95%) | C1 (Sn p 60% and F p 16%) | 0.0240, 0.0093, 0.0035 | 0.0463 | 0.0179 | 0.0069 | weak |
| 7.421 | V6 (F p 81% and O p 16%) | C1 (Sn p 60% and F p 16%) | 0.0007, 0.0010, 0.0334 | 0.0013 | 0.0020 | 0.0651 | allowed |

At (0.333, 0, 0):

| ΔE (eV) | From | To | r² along x, y, z (Å²) | f along x | f along y | f along z | Kind |
| --- | --- | --- | --- | --- | --- | --- | --- |
| 4.882 | V1 (Sn s 42%, F p 35% and Sn p 11%) | C1 (Sn p 72% and F p 11%) | 0.1563, 0.5579, 0.2984 | 0.2003 | 0.7150 | 0.3824 | allowed |
| 5.554 | V1 (Sn s 42%, F p 35% and Sn p 11%) | C2 (Sn p 70% and F p 14%) | 0.1224, 0.2942, 0.0141 | 0.1784 | 0.4290 | 0.0206 | allowed |
| 5.727 | V2 (F p 46%, Sn s 27% and O p 17%) | C1 (Sn p 72% and F p 11%) | 0.3497, 0.0182, 0.0317 | 0.5256 | 0.0273 | 0.0476 | allowed |
| 6.099 | V3 (O p 57% and F p 35%) | C1 (Sn p 72% and F p 11%) | 0.0713, 0.0063, 0.0030 | 0.1141 | 0.0101 | 0.0048 | allowed |
| 6.388 | V1 (Sn s 42%, F p 35% and Sn p 11%) | C3 (Sn p 74% and F p 19%) | 0.1729, 0.1469, 0.0579 | 0.2899 | 0.2462 | 0.0970 | allowed |
| 6.399 | V2 (F p 46%, Sn s 27% and O p 17%) | C2 (Sn p 70% and F p 14%) | 0.3027, 0.0064, 0.0991 | 0.5084 | 0.0107 | 0.1664 | allowed |
| 6.771 | V3 (O p 57% and F p 35%) | C2 (Sn p 70% and F p 14%) | 0.0255, 0.0030, 0.0000 | 0.0453 | 0.0053 | 0.0000 | weak |
| 7.011 | V1 (Sn s 42%, F p 35% and Sn p 11%) | C4 (Sn p 71% and F p 13%) | 0.1063, 0.0851, 0.0162 | 0.1956 | 0.1567 | 0.0298 | allowed |
| 7.202 | V4 (F p 96%) | C1 (Sn p 72% and F p 11%) | 0.0153, 0.0179, 0.0250 | 0.0289 | 0.0339 | 0.0472 | weak |
| 7.232 | V2 (F p 46%, Sn s 27% and O p 17%) | C3 (Sn p 74% and F p 19%) | 0.0417, 0.0879, 0.0686 | 0.0791 | 0.1669 | 0.1302 | allowed |
| 7.281 | V5 (F p 94%) | C1 (Sn p 72% and F p 11%) | 0.0110, 0.0130, 0.0102 | 0.0210 | 0.0248 | 0.0194 | weak |
| 7.321 | V6 (F p 78% and O p 17%) | C1 (Sn p 72% and F p 11%) | 0.0179, 0.0365, 0.0025 | 0.0344 | 0.0701 | 0.0047 | allowed |

At Γ:

| ΔE (eV) | From | To | r² along x, y, z (Å²) | f along x | f along y | f along z | Kind |
| --- | --- | --- | --- | --- | --- | --- | --- |
| 4.932 | V1 (F p 41%, Sn s 41% and Sn p 11%) | C1 (Sn p 63% and F p 17%) | 0.0481, 0.9487, 0.6320 | 0.0622 | 1.2281 | 0.8181 | allowed |
| 6.254 | V1 (F p 41%, Sn s 41% and Sn p 11%) | C2 (Sn p 73% and F p 17%) | 0.0202, 0.1288, 0.2807 | 0.0332 | 0.2115 | 0.4607 | allowed |
| 6.307 | V2 (O p 67% and F p 30%) | C1 (Sn p 63% and F p 17%) | 0.0052, 0.0002, 0.0101 | 0.0086 | 0.0003 | 0.0167 | weak |
| 6.435 | V1 (F p 41%, Sn s 41% and Sn p 11%) | C3 (Sn p 73% and F p 17%) | 0.0343, 0.0041, 0.0282 | 0.0579 | 0.0070 | 0.0476 | allowed |
| 6.829 | V1 (F p 41%, Sn s 41% and Sn p 11%) | C4 (Sn p 77% and F p 12%) | 0.2376, 0.0002, 0.2071 | 0.4258 | 0.0003 | 0.3713 | allowed |
| 6.931 | V3 (F p 38%, O p 28% and Sn s 22%) | C1 (Sn p 63% and F p 17%) | 0.0011, 0.0089, 0.0285 | 0.0021 | 0.0161 | 0.0518 | allowed |
| 7.080 | V1 (F p 41%, Sn s 41% and Sn p 11%) | C5 (Sn p 69% and F p 14%) | 0.0659, 0.0341, 0.1159 | 0.1225 | 0.0634 | 0.2153 | allowed |
| 7.274 | V4 (F p 93%) | C1 (Sn p 63% and F p 17%) | 0.0160, 0.0008, 0.0000 | 0.0306 | 0.0015 | 0.0001 | weak |
| 7.529 | V5 (F p 98%) | C1 (Sn p 63% and F p 17%) | 0.0028, 0.0009, 0.0369 | 0.0056 | 0.0018 | 0.0728 | allowed |
| 7.586 | V6 (F p 92%) | C1 (Sn p 63% and F p 17%) | 0.0022, 0.0006, 0.0218 | 0.0044 | 0.0012 | 0.0435 | weak |
| 7.630 | V2 (O p 67% and F p 30%) | C2 (Sn p 73% and F p 17%) | 0.0000, 0.0016, 0.0126 | 0.0000 | 0.0033 | 0.0253 | weak |
| 7.657 | V7 (F p 76% and O p 12%) | C1 (Sn p 63% and F p 17%) | 0.0010, 0.0281, 0.0007 | 0.0019 | 0.0565 | 0.0015 | allowed |

The lowest transition, at (0, 0.5, -0.5), goes from F p 41%, Sn s 38% and Sn p 11% to Sn p 60% and F p 16%. It is allowed, with f = 1.240 along z.

#### The spectrum

These are rows of VASP's imaginary part, every 0.1 eV and then every 0.5, on the 7×5×5 mesh, from just under the gap, before any shift.

```
  frequency dependent IMAGINARY DIELECTRIC FUNCTION (independent particle, no local field effects) density-density
     E(ev)      X         Y         Z        XY        YZ        ZX
    4.600000    0.000000    0.000000    0.000000    0.000000    0.000000    0.000000
    4.700000    0.000000    0.000000    0.000000    0.000000    0.000000    0.000000
    4.800000    0.000000    0.000000    0.000000    0.000000    0.000000    0.000000
    4.900000    0.119260    1.124836    1.293421   -0.320618    1.186300   -0.334169
    5.000000    1.244362    6.471357    5.661475   -2.347585    5.909618   -2.109553
    5.100000    1.311544    4.573363    3.688546   -1.866315    3.985649   -1.635732
    5.200000    0.857332    3.392577    2.542122   -1.201569    2.811933   -1.015510
    5.300000    0.689746    3.178805    2.107962   -0.868974    2.417603   -0.657761
    5.400000    0.997406    3.267024    1.869036   -0.741638    2.145017   -0.242180
    5.500000    0.981413    2.895561    1.369022   -0.695461    1.625146   -0.157517
    5.600000    1.367897    3.216047    1.227487   -0.697643    1.464169   -0.007925
    5.700000    3.992443    4.154766    1.441716   -0.835441    1.334642    0.137383
    5.800000    5.183862    4.433098    1.130603   -1.321728    0.674703    0.429297
    5.900000    3.772228    1.910276    0.923265   -0.656379   -0.054922    0.321325
    6.000000    3.281437    1.483522    1.145014   -0.497161   -0.271812    0.302764
    6.100000    4.657659    2.248125    2.042878   -0.221193   -0.438296    0.780761
    6.200000    4.598912    3.027541    2.415876   -0.120625   -0.472691    0.826521
    6.300000    4.015923    3.133436    2.633724    0.592216   -0.973993    0.550928
    6.400000    3.172662    2.055195    2.193671    0.197470   -0.870438    0.478897
    6.500000    2.755402    1.331783    1.410679    0.175439   -0.486340    0.599210
    6.600000    2.706469    1.353806    1.452966    0.230359   -0.492573    0.626976
    6.700000    3.359831    1.914201    1.864197    0.759707   -0.865024    0.583976
    6.800000    4.302485    4.503657    3.564517    1.717942   -2.840591    0.211858
    6.900000    3.697560    4.928631    3.498257    2.159620   -3.327796   -0.500086
    7.000000    2.683545    3.114086    2.314463    1.528973   -2.144077   -0.537119
    7.100000    1.759626    2.103602    1.980231    0.852103   -1.539526   -0.246873
    7.200000    1.663462    3.478773    3.472430    0.525411   -2.800227   -0.105245
    7.300000    1.604786    2.700267    3.038008    0.363443   -1.981475   -0.071835
    7.400000    1.625037    2.493915    3.134526    0.243110   -1.647089    0.015376
    7.500000    1.509543    2.329036    3.299579    0.240165   -1.437125   -0.066272
    7.600000    1.398246    2.099010    3.901276    0.160557   -1.377136   -0.027837
    7.700000    1.472117    2.152541    5.478371    0.125383   -1.445385    0.040815
    7.800000    1.563378    2.067680    4.514176    0.161486   -1.284537    0.038515
    7.900000    1.503722    1.656094    3.066502    0.120254   -0.822629    0.125410
    8.000000    1.441298    1.565474    2.048644    0.103872   -0.484990    0.119334
    8.100000    1.435502    1.285397    1.244977    0.199892   -0.373440    0.016825
    8.200000    1.680690    1.252926    0.972062    0.273023   -0.170194   -0.016861
    8.300000    2.807054    1.718498    0.990074    0.742292    0.084804    0.321403
    8.400000    3.644613    1.963568    1.986512    1.009335    0.087426    0.102505
    8.500000    3.576680    1.835634    2.076182    0.832995   -0.067489   -0.112900
    8.600000    3.220807    1.676715    2.064814    0.767891   -0.144850   -0.116644
    8.700000    2.399874    1.566616    1.862460    0.558090   -0.171429   -0.294027
    8.800000    1.949502    1.875763    1.935673    0.410479   -0.312588   -0.135712
    8.900000    1.819900    1.778981    2.134912    0.319206   -0.146023   -0.062326
    9.000000    1.548922    1.246290    2.135268    0.121199    0.179616   -0.029268
    9.100000    1.764602    1.321800    2.284751    0.089193    0.247301    0.030160
    9.200000    1.378204    1.233421    2.523687   -0.069796    0.413489    0.089250
    9.300000    1.616859    1.428592    2.810045   -0.174872    0.540616   -0.002333
    9.400000    1.245705    1.134764    2.327182   -0.258110    0.389053   -0.065497
    9.500000    1.197001    1.129229    2.458165   -0.294444    0.434768   -0.081781
    9.600000    1.157387    1.052663    1.892205   -0.151503    0.305602    0.054633
    9.700000    1.131781    1.176595    1.765996   -0.067473    0.255567    0.070319
    9.800000    1.011069    1.184433    1.615932   -0.011498    0.183599    0.038892
    9.900000    1.000293    1.255963    1.420914    0.110522    0.094404   -0.015461
   10.000000    0.848781    1.317697    1.333624    0.093422    0.120508   -0.072377
   10.100000    0.824240    1.244339    1.240925    0.053695    0.087859   -0.064948
   10.200000    0.820367    1.023722    1.046076    0.045879    0.069742   -0.054486
   10.300000    0.775683    0.979466    0.937379    0.085607   -0.002837    0.014596
   10.400000    0.786265    0.934810    1.002615    0.106710   -0.000208    0.061863
   10.500000    0.688689    0.901492    0.978163    0.079751   -0.023291    0.055206
   10.600000    0.639156    0.908562    1.130711    0.072927    0.030291    0.012850
   10.700000    0.577835    0.969003    1.091690    0.001718    0.078733    0.017627
   10.800000    0.596437    1.127467    0.988709    0.002637    0.083351    0.047640
   10.900000    0.590071    1.009994    0.884101   -0.030287    0.078086    0.034331
   11.000000    0.676387    1.255561    0.956866   -0.071696    0.023229    0.011092
   11.100000    0.683594    0.908970    0.771639   -0.046707    0.085351   -0.074731
   11.200000    0.833216    0.885603    0.855691   -0.042249    0.043411   -0.105678
   11.300000    0.888262    0.877048    0.733133   -0.028548    0.020086   -0.044498
   11.400000    0.724143    0.799507    0.654584   -0.037272    0.002688   -0.011400
   11.500000    0.614839    0.766887    0.614161   -0.056794   -0.012115    0.022872
   11.600000    0.667287    0.784881    0.629274   -0.022683   -0.019184   -0.011478
   11.700000    0.898062    0.896281    0.786601   -0.009313   -0.014732   -0.052463
   11.800000    0.748082    1.229524    0.826246   -0.024698   -0.181412   -0.087607
   11.900000    0.724386    0.868851    0.780275    0.018608   -0.065847   -0.040100
   12.000000    0.744220    0.731624    0.736668    0.020110    0.043900   -0.015122
   12.100000    0.860158    0.789641    0.787365    0.015348    0.041655    0.016244
   12.200000    0.765937    0.729936    0.848536   -0.018390    0.031786    0.030635
   12.300000    0.665262    0.687531    0.838376   -0.019483    0.011072    0.046026
   12.400000    0.755315    0.648968    0.939585    0.012269    0.011289    0.104923
   12.500000    0.691880    0.768619    0.939834    0.090977   -0.009456    0.101946
   12.600000    0.592129    0.561997    0.798567    0.068672    0.041441    0.086652
   12.700000    0.590833    0.575878    0.850852    0.031248    0.093919    0.106440
   12.800000    0.599157    0.521076    0.761120    0.009205    0.104345    0.111176
   12.900000    0.684484    0.588316    0.686335    0.029824    0.100736    0.084833
   13.000000    0.860863    0.675711    0.844554    0.026347    0.167644    0.101560
   13.100000    0.816106    0.507792    0.712690    0.009877    0.109992    0.133034
   13.200000    0.800223    0.604908    0.836970   -0.006296    0.194927    0.104521
   13.300000    0.895177    0.737649    0.898251   -0.002761    0.202002    0.083549
   13.400000    0.968461    0.783878    0.879624    0.035951    0.148261    0.069018
   13.500000    0.944100    0.665914    0.697126    0.030535    0.150081    0.030527
   13.600000    1.035021    0.688177    0.782071    0.000216    0.146925    0.009192
   13.700000    1.143013    0.796036    0.961313   -0.077657    0.205614    0.049260
   13.800000    0.962650    0.775253    0.977769   -0.045617    0.245562    0.007388
   13.900000    0.971073    0.810581    0.995545   -0.012728    0.278654   -0.077469
   14.000000    0.983577    0.917102    1.183642   -0.000634    0.346284   -0.070860
   14.100000    1.113354    1.080378    1.197399    0.012847    0.344498   -0.057615
   14.200000    1.270260    1.160925    1.350647    0.046324    0.407224    0.066670
   14.300000    1.131562    1.159056    1.263342   -0.009215    0.325826    0.089025
   14.400000    1.237958    1.199251    1.362717   -0.020249    0.331059    0.062266
   14.500000    1.222315    1.083837    1.229659    0.064649    0.229137    0.013081
   14.600000    1.367872    1.125633    1.392137    0.049390    0.253447    0.147476
   14.700000    1.220714    0.991105    1.131782    0.011050    0.113251    0.055466
   14.800000    1.359229    1.127446    1.274139    0.002049    0.113983   -0.050224
   15.000000    1.245218    1.063171    1.151708    0.007684    0.120026    0.161778
   15.500000    1.236888    1.373034    1.411638    0.020452    0.145708    0.142062
   16.000000    1.233990    1.471369    1.342239    0.056350    0.174213    0.080778
   16.500000    1.374040    1.349947    1.252918   -0.064880   -0.051545   -0.009084
   17.000000    1.531181    1.380176    1.352737   -0.010372   -0.098631    0.053978
   17.500000    1.638569    1.461727    1.420727   -0.061679   -0.144322    0.107907
   18.000000    1.517754    1.359616    1.426447   -0.058879   -0.022718    0.047433
   18.500000    1.319500    1.256716    1.374761    0.002327   -0.123386    0.041947
   19.000000    1.396513    1.273416    1.348463    0.043963   -0.093430   -0.040941
   19.500000    1.261480    1.446109    1.227134   -0.013705   -0.056159   -0.090060
   20.000000    1.208286    1.348657    1.169258   -0.053970    0.064804   -0.110268
   20.500000    1.193945    1.266373    1.161409   -0.044703   -0.023884   -0.153312
   21.000000    1.041784    1.201403    1.010630   -0.054803    0.020266   -0.093054
   21.500000    0.951146    1.153199    1.013787   -0.018855    0.004803   -0.031302
   22.000000    0.859225    1.089140    0.907843   -0.006617   -0.025368   -0.026388
   22.500000    0.799035    1.033460    0.837004   -0.050209   -0.084678    0.009505
   23.000000    0.841136    0.920013    0.758905   -0.005032   -0.027425   -0.026498
   23.500000    0.795793    0.890333    0.742316   -0.025956   -0.013048   -0.024605
   24.000000    0.759156    0.832209    0.701535    0.007151   -0.023041   -0.012265
```

Every transition under 30 eV was moved up by the 0.729 eV that brings the gap to HSE06's, with its dipole kept, and ε₁ was found again. That takes the mean static permittivity from 2.83 to 2.69, with principal values from 2.63 to 2.80.

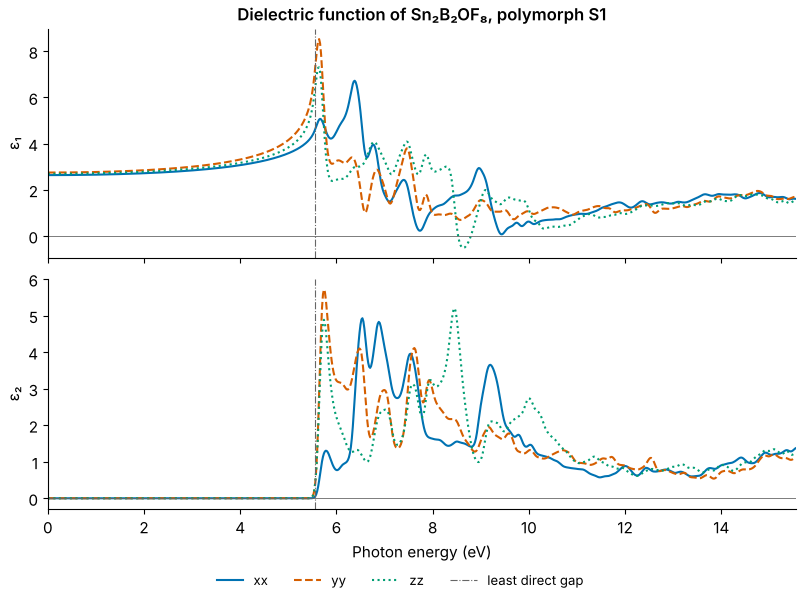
The real (top) and imaginary (bottom) diagonal parts of the dielectric tensor from independent transitions in r²SCAN+rVV10, moved up by 0.73 eV to HSE06's gap, smoothed by 0.05 eV.

The table gives the tensor that results, in the axes above, each value as a mean over 0.02 eV. The complex index is n + ik = √ε, the absorption coefficient is α = 4πk/λ, and the reflectance face on is |(√ε − 1)/(√ε + 1)|². In the table n, k and α are those of the mean of the tensor's diagonal, and R is the mean over its three principal polarisations.

| Energy (eV) | ε₁ xx | ε₁ yy | ε₁ zz | ε₁ xy | ε₁ xz | ε₁ yz | ε₂ xx | ε₂ yy | ε₂ zz | ε₂ xy | ε₂ xz | ε₂ yz | n | k | α (1/µm) | R (%) |
| --- | --- | --- | --- | --- | --- | --- | --- | --- | --- | --- | --- | --- | --- | --- | --- | --- |
| 0.0 | 2.63 | 2.75 | 2.69 | -0.02 | -0.02 | 0.07 | 0.00 | 0.00 | 0.00 | 0.00 | 0.00 | 0.00 | 1.640 | 0.000 | 0.00 | 5.9 |
| 0.5 | 2.64 | 2.75 | 2.70 | -0.02 | -0.02 | 0.07 | 0.00 | 0.00 | 0.00 | 0.00 | 0.00 | 0.00 | 1.642 | 0.000 | 0.00 | 5.9 |
| 1.0 | 2.65 | 2.77 | 2.71 | -0.03 | -0.02 | 0.07 | 0.00 | 0.00 | 0.00 | 0.00 | 0.00 | 0.00 | 1.647 | 0.000 | 0.00 | 6.0 |
| 1.5 | 2.68 | 2.80 | 2.74 | -0.03 | -0.02 | 0.08 | 0.00 | 0.00 | 0.00 | 0.00 | 0.00 | 0.00 | 1.655 | 0.000 | 0.00 | 6.1 |
| 2.0 | 2.72 | 2.85 | 2.78 | -0.03 | -0.03 | 0.09 | 0.00 | 0.00 | 0.00 | 0.00 | 0.00 | 0.00 | 1.667 | 0.000 | 0.00 | 6.3 |
| 2.5 | 2.77 | 2.91 | 2.83 | -0.04 | -0.03 | 0.10 | 0.00 | 0.00 | 0.00 | 0.00 | 0.00 | 0.00 | 1.684 | 0.000 | 0.00 | 6.5 |
| 3.0 | 2.84 | 3.00 | 2.91 | -0.05 | -0.04 | 0.12 | 0.00 | 0.00 | 0.00 | 0.00 | 0.00 | 0.00 | 1.707 | 0.000 | 0.00 | 6.8 |
| 3.5 | 2.93 | 3.13 | 3.01 | -0.06 | -0.05 | 0.15 | 0.00 | 0.00 | 0.00 | 0.00 | 0.00 | 0.00 | 1.739 | 0.000 | 0.00 | 7.3 |
| 4.0 | 3.07 | 3.31 | 3.16 | -0.09 | -0.06 | 0.21 | 0.00 | 0.00 | 0.00 | 0.00 | 0.00 | 0.00 | 1.783 | 0.000 | 0.00 | 7.9 |
| 4.5 | 3.26 | 3.60 | 3.40 | -0.14 | -0.09 | 0.32 | 0.00 | 0.00 | 0.00 | 0.00 | 0.00 | 0.00 | 1.849 | 0.000 | 0.00 | 8.9 |
| 4.6 | 3.31 | 3.68 | 3.46 | -0.16 | -0.10 | 0.35 | 0.00 | 0.00 | 0.00 | 0.00 | 0.00 | 0.00 | 1.867 | 0.000 | 0.00 | 9.1 |
| 4.7 | 3.37 | 3.77 | 3.53 | -0.17 | -0.12 | 0.39 | 0.00 | 0.00 | 0.00 | 0.00 | 0.00 | 0.00 | 1.886 | 0.000 | 0.00 | 9.4 |
| 4.8 | 3.43 | 3.88 | 3.62 | -0.20 | -0.13 | 0.44 | 0.00 | 0.00 | 0.00 | 0.00 | 0.00 | 0.00 | 1.908 | 0.000 | 0.00 | 9.7 |
| 4.9 | 3.50 | 4.00 | 3.71 | -0.22 | -0.15 | 0.50 | 0.00 | 0.00 | 0.00 | 0.00 | 0.00 | 0.00 | 1.933 | 0.000 | 0.00 | 10.1 |
| 5.0 | 3.58 | 4.15 | 3.83 | -0.26 | -0.17 | 0.58 | 0.00 | 0.00 | 0.00 | 0.00 | 0.00 | 0.00 | 1.963 | 0.000 | 0.00 | 10.5 |
| 5.1 | 3.67 | 4.33 | 3.97 | -0.30 | -0.20 | 0.68 | 0.00 | 0.00 | 0.00 | 0.00 | 0.00 | 0.00 | 1.998 | 0.000 | 0.00 | 11.0 |
| 5.2 | 3.78 | 4.56 | 4.15 | -0.36 | -0.25 | 0.82 | 0.00 | 0.00 | 0.00 | 0.00 | 0.00 | 0.00 | 2.041 | 0.000 | 0.00 | 11.6 |
| 5.3 | 3.91 | 4.87 | 4.40 | -0.45 | -0.31 | 1.02 | 0.00 | 0.00 | 0.00 | 0.00 | 0.00 | 0.00 | 2.096 | 0.000 | 0.00 | 12.3 |
| 5.4 | 4.08 | 5.32 | 4.76 | -0.58 | -0.42 | 1.34 | 0.00 | 0.00 | 0.00 | 0.00 | 0.00 | 0.00 | 2.173 | 0.000 | 0.00 | 13.3 |
| 5.5 | 4.33 | 6.10 | 5.41 | -0.83 | -0.62 | 1.95 | 0.00 | 0.00 | 0.00 | 0.00 | 0.00 | 0.00 | 2.297 | 0.000 | 0.00 | 14.8 |
| 5.6 | 4.83 | 8.26 | 7.28 | -1.55 | -1.24 | 3.82 | 0.03 | 0.42 | 0.55 | -0.10 | -0.12 | 0.48 | 2.606 | 0.064 | 3.65 | 17.9 |
| 5.7 | 5.04 | 7.36 | 6.30 | -1.32 | -1.00 | 2.77 | 1.24 | 6.52 | 5.47 | -2.39 | -2.10 | 5.84 | 2.633 | 0.837 | 48.37 | 21.7 |
| 5.8 | 4.38 | 3.52 | 2.70 | 0.23 | 0.46 | -1.00 | 1.38 | 5.15 | 4.28 | -2.08 | -1.83 | 4.56 | 2.072 | 0.870 | 51.12 | 21.1 |
| 5.9 | 4.16 | 3.03 | 2.32 | 0.69 | 0.92 | -1.59 | 0.95 | 3.66 | 2.81 | -1.35 | -1.16 | 3.08 | 1.896 | 0.653 | 39.02 | 19.6 |
| 6.0 | 4.49 | 3.31 | 2.46 | 0.67 | 1.02 | -1.60 | 0.72 | 3.16 | 2.18 | -0.95 | -0.75 | 2.47 | 1.922 | 0.525 | 31.91 | 18.5 |
| 6.1 | 4.94 | 3.31 | 2.53 | 0.62 | 1.07 | -1.78 | 0.90 | 3.18 | 1.87 | -0.80 | -0.37 | 2.16 | 1.961 | 0.506 | 31.26 | 18.6 |
| 6.2 | 5.24 | 3.11 | 2.50 | 0.55 | 0.91 | -2.05 | 0.95 | 2.93 | 1.45 | -0.71 | -0.20 | 1.72 | 1.956 | 0.454 | 28.54 | 18.2 |
| 6.3 | 6.11 | 3.45 | 2.82 | 0.51 | 0.89 | -2.05 | 1.15 | 3.03 | 1.24 | -0.69 | -0.04 | 1.48 | 2.078 | 0.435 | 27.78 | 18.4 |
| 6.4 | 7.01 | 3.31 | 3.09 | 0.45 | 0.82 | -2.31 | 3.43 | 3.78 | 1.32 | -0.79 | 0.14 | 1.34 | 2.210 | 0.644 | 41.74 | 20.9 |
| 6.5 | 5.68 | 2.22 | 2.97 | 0.60 | 0.79 | -2.72 | 4.86 | 4.34 | 1.24 | -1.16 | 0.31 | 0.89 | 2.079 | 0.838 | 55.18 | 22.6 |
| 6.6 | 3.08 | 0.52 | 3.20 | 1.34 | 0.57 | -2.75 | 4.27 | 2.68 | 0.99 | -0.87 | 0.38 | 0.16 | 1.696 | 0.780 | 52.18 | 24.0 |
| 6.7 | 3.67 | 1.95 | 3.84 | 1.28 | 0.65 | -2.34 | 3.23 | 1.46 | 1.00 | -0.54 | 0.24 | -0.23 | 1.849 | 0.513 | 34.85 | 16.8 |
| 6.8 | 4.06 | 2.91 | 4.14 | 1.37 | 0.65 | -2.11 | 4.28 | 1.98 | 1.87 | -0.31 | 0.68 | -0.41 | 2.036 | 0.666 | 45.90 | 17.2 |
| 6.9 | 2.48 | 2.81 | 3.69 | 1.37 | 0.27 | -1.94 | 5.12 | 2.95 | 2.41 | -0.14 | 0.87 | -0.47 | 1.948 | 0.896 | 62.65 | 19.8 |
| 7.0 | 1.84 | 2.22 | 3.33 | 1.52 | -0.08 | -2.02 | 4.03 | 2.91 | 2.40 | 0.35 | 0.64 | -0.72 | 1.794 | 0.868 | 61.59 | 19.7 |
| 7.1 | 1.41 | 1.20 | 2.76 | 0.76 | 0.04 | -1.50 | 3.32 | 2.39 | 2.45 | 0.28 | 0.52 | -0.98 | 1.589 | 0.857 | 61.67 | 17.7 |
| 7.2 | 1.83 | 1.82 | 2.79 | 1.00 | 0.06 | -1.41 | 2.71 | 1.37 | 1.45 | 0.16 | 0.54 | -0.51 | 1.578 | 0.584 | 42.62 | 12.1 |
| 7.3 | 2.14 | 2.60 | 3.38 | 1.24 | -0.14 | -1.75 | 2.70 | 1.33 | 1.44 | 0.15 | 0.63 | -0.46 | 1.728 | 0.528 | 39.05 | 12.1 |
| 7.4 | 2.51 | 3.46 | 3.87 | 1.51 | -0.37 | -2.24 | 3.17 | 1.71 | 1.77 | 0.61 | 0.62 | -0.72 | 1.902 | 0.583 | 43.72 | 13.8 |
| 7.5 | 2.09 | 4.21 | 4.36 | 1.53 | -0.75 | -2.82 | 4.07 | 3.34 | 2.79 | 1.32 | 0.46 | -1.92 | 2.058 | 0.826 | 62.80 | 17.3 |
| 7.6 | 0.90 | 2.85 | 3.33 | 0.93 | -0.97 | -1.75 | 3.75 | 3.81 | 2.95 | 1.75 | -0.06 | -2.46 | 1.814 | 0.966 | 74.43 | 17.4 |
| 7.7 | 0.18 | 0.95 | 2.49 | -0.26 | -0.31 | -0.27 | 2.96 | 3.44 | 2.54 | 1.69 | -0.54 | -2.35 | 1.486 | 1.003 | 78.25 | 16.1 |
| 7.8 | 0.31 | 1.36 | 3.17 | -0.56 | 0.02 | -0.44 | 1.94 | 2.24 | 1.96 | 0.96 | -0.27 | -1.60 | 1.453 | 0.704 | 55.68 | 12.1 |
| 7.9 | 0.90 | 1.75 | 3.52 | -0.49 | 0.08 | -0.46 | 1.66 | 3.66 | 3.48 | 0.58 | -0.13 | -2.94 | 1.679 | 0.873 | 69.94 | 14.6 |
| 8.0 | 1.14 | 0.86 | 2.73 | -0.35 | 0.06 | 0.58 | 1.64 | 2.92 | 3.17 | 0.39 | -0.09 | -2.19 | 1.516 | 0.850 | 68.91 | 14.1 |
| 8.1 | 1.32 | 0.95 | 2.87 | -0.26 | 0.05 | 0.66 | 1.61 | 2.53 | 3.04 | 0.27 | 0.02 | -1.73 | 1.526 | 0.785 | 64.41 | 13.2 |
| 8.2 | 1.34 | 0.91 | 2.92 | -0.15 | -0.03 | 0.69 | 1.57 | 2.42 | 3.19 | 0.25 | -0.02 | -1.51 | 1.528 | 0.784 | 65.18 | 13.1 |
| 8.3 | 1.50 | 0.91 | 3.03 | -0.12 | 0.07 | 0.66 | 1.42 | 2.17 | 3.69 | 0.17 | -0.07 | -1.36 | 1.556 | 0.779 | 65.55 | 12.5 |
| 8.4 | 1.70 | 0.97 | 2.68 | -0.03 | 0.04 | 0.64 | 1.47 | 2.19 | 5.05 | 0.15 | 0.05 | -1.35 | 1.611 | 0.901 | 76.70 | 14.4 |
| 8.5 | 1.74 | 0.78 | 0.08 | 0.01 | 0.15 | 1.22 | 1.64 | 2.22 | 5.14 | 0.18 | -0.06 | -1.53 | 1.413 | 1.062 | 91.47 | 17.5 |
| 8.6 | 1.82 | 0.69 | -0.53 | 0.07 | 0.06 | 1.32 | 1.52 | 1.82 | 3.52 | 0.14 | 0.11 | -0.87 | 1.233 | 0.927 | 80.82 | 17.2 |
| 8.7 | 1.89 | 0.86 | -0.42 | 0.15 | 0.01 | 1.28 | 1.48 | 1.54 | 2.28 | 0.10 | 0.10 | -0.58 | 1.163 | 0.759 | 66.95 | 16.4 |
| 8.8 | 2.15 | 0.93 | 0.00 | 0.26 | -0.06 | 1.14 | 1.37 | 1.33 | 1.41 | 0.18 | 0.04 | -0.42 | 1.170 | 0.584 | 52.11 | 14.5 |
| 8.9 | 2.75 | 1.30 | 0.76 | 0.42 | 0.03 | 1.11 | 1.42 | 1.23 | 1.01 | 0.18 | -0.05 | -0.22 | 1.346 | 0.453 | 40.84 | 11.5 |
| 9.0 | 2.89 | 1.62 | 1.51 | 0.50 | 0.07 | 0.96 | 2.74 | 1.66 | 0.97 | 0.69 | 0.25 | 0.05 | 1.532 | 0.585 | 53.36 | 10.5 |
| 9.1 | 2.61 | 1.51 | 2.16 | 0.21 | -0.21 | 0.71 | 3.34 | 1.84 | 1.77 | 0.99 | 0.14 | 0.08 | 1.615 | 0.718 | 66.20 | 12.4 |
| 9.2 | 1.41 | 1.05 | 1.62 | -0.16 | -0.33 | 0.49 | 3.75 | 1.98 | 2.17 | 0.82 | 0.01 | 0.00 | 1.470 | 0.897 | 83.61 | 14.9 |
| 9.3 | 0.59 | 1.05 | 1.50 | -0.37 | -0.05 | 0.54 | 3.42 | 1.72 | 2.06 | 0.82 | -0.24 | -0.18 | 1.354 | 0.886 | 83.48 | 14.5 |
| 9.4 | -0.04 | 1.01 | 1.28 | -0.53 | -0.12 | 0.52 | 2.80 | 1.69 | 2.01 | 0.56 | -0.25 | -0.10 | 1.233 | 0.878 | 83.65 | 15.3 |
| 9.5 | 0.21 | 1.22 | 1.59 | -0.54 | 0.13 | 0.53 | 1.97 | 1.61 | 1.75 | 0.42 | -0.18 | -0.19 | 1.234 | 0.718 | 69.18 | 12.6 |
| 9.6 | 0.41 | 0.91 | 1.71 | -0.55 | 0.09 | 0.79 | 1.89 | 1.85 | 2.09 | 0.34 | -0.03 | -0.24 | 1.264 | 0.768 | 74.76 | 14.0 |
| 9.7 | 0.50 | 0.62 | 1.55 | -0.58 | 0.06 | 0.89 | 1.55 | 1.41 | 2.16 | 0.17 | -0.01 | 0.08 | 1.185 | 0.720 | 70.76 | 14.0 |
| 9.8 | 0.48 | 0.94 | 1.53 | -0.56 | 0.13 | 0.75 | 1.90 | 1.29 | 2.27 | 0.15 | -0.02 | 0.21 | 1.235 | 0.737 | 73.17 | 13.1 |
| 9.9 | 0.48 | 1.03 | 1.61 | -0.53 | 0.05 | 0.69 | 1.38 | 1.17 | 2.36 | -0.06 | 0.09 | 0.36 | 1.220 | 0.671 | 67.36 | 11.9 |
| 10.0 | 0.75 | 1.13 | 1.15 | -0.43 | -0.05 | 0.49 | 1.45 | 1.33 | 2.80 | -0.18 | 0.00 | 0.52 | 1.249 | 0.744 | 75.36 | 11.5 |
| 10.1 | 0.45 | 0.89 | 0.61 | -0.34 | -0.03 | 0.26 | 1.35 | 1.22 | 2.46 | -0.22 | -0.03 | 0.42 | 1.106 | 0.758 | 77.55 | 12.1 |
| 10.2 | 0.63 | 1.06 | 0.64 | -0.17 | 0.05 | 0.24 | 1.19 | 1.11 | 2.42 | -0.29 | -0.09 | 0.42 | 1.125 | 0.700 | 72.37 | 9.9 |
| 10.3 | 0.69 | 1.13 | 0.26 | -0.02 | 0.10 | 0.09 | 1.18 | 1.09 | 2.05 | -0.19 | 0.04 | 0.34 | 1.070 | 0.672 | 70.13 | 9.7 |
| 10.4 | 0.72 | 1.25 | 0.39 | 0.03 | 0.04 | 0.05 | 1.11 | 1.13 | 1.78 | -0.10 | 0.05 | 0.27 | 1.082 | 0.619 | 65.29 | 8.7 |
| 10.5 | 0.69 | 1.24 | 0.42 | 0.03 | -0.03 | 0.00 | 1.03 | 1.19 | 1.64 | -0.03 | 0.05 | 0.23 | 1.069 | 0.602 | 64.06 | 8.4 |
| 10.6 | 0.71 | 1.19 | 0.35 | 0.03 | -0.04 | 0.00 | 1.03 | 1.28 | 1.54 | 0.08 | 0.00 | 0.14 | 1.057 | 0.606 | 65.11 | 8.6 |
| 10.7 | 0.75 | 1.12 | 0.43 | -0.04 | -0.05 | 0.07 | 0.88 | 1.37 | 1.39 | 0.09 | -0.04 | 0.10 | 1.050 | 0.578 | 62.72 | 7.9 |
| 10.8 | 0.84 | 1.01 | 0.46 | -0.09 | 0.03 | 0.04 | 0.86 | 1.28 | 1.27 | 0.08 | -0.08 | 0.10 | 1.035 | 0.549 | 60.04 | 7.1 |
| 10.9 | 0.91 | 0.85 | 0.55 | -0.08 | 0.06 | 0.05 | 0.82 | 1.17 | 1.03 | 0.06 | -0.04 | 0.06 | 1.009 | 0.497 | 54.96 | 6.1 |
| 11.0 | 0.93 | 1.02 | 0.65 | -0.05 | 0.11 | 0.01 | 0.79 | 0.96 | 0.96 | 0.07 | -0.01 | 0.03 | 1.030 | 0.439 | 48.95 | 4.8 |
| 11.1 | 0.96 | 1.08 | 0.86 | -0.09 | 0.07 | 0.07 | 0.81 | 0.97 | 0.98 | 0.11 | 0.05 | 0.01 | 1.072 | 0.429 | 48.24 | 4.3 |
| 11.2 | 0.93 | 1.10 | 0.89 | -0.13 | 0.02 | 0.11 | 0.74 | 0.97 | 1.00 | 0.08 | 0.06 | -0.04 | 1.073 | 0.421 | 47.79 | 4.2 |
| 11.3 | 1.02 | 1.21 | 0.96 | -0.17 | 0.00 | 0.14 | 0.65 | 0.92 | 1.14 | 0.10 | 0.00 | 0.01 | 1.108 | 0.407 | 46.62 | 4.0 |
| 11.4 | 1.07 | 1.28 | 0.80 | -0.18 | 0.03 | 0.14 | 0.61 | 0.96 | 1.16 | 0.01 | 0.00 | 0.07 | 1.105 | 0.413 | 47.73 | 4.3 |
| 11.5 | 1.22 | 1.30 | 0.82 | -0.14 | 0.02 | 0.11 | 0.55 | 1.07 | 0.96 | -0.01 | 0.05 | 0.07 | 1.122 | 0.383 | 44.60 | 3.8 |
| 11.6 | 1.25 | 1.15 | 0.78 | -0.15 | -0.02 | 0.08 | 0.62 | 1.06 | 0.97 | -0.01 | 0.04 | 0.08 | 1.106 | 0.398 | 46.85 | 4.0 |
| 11.7 | 1.38 | 1.24 | 0.95 | -0.13 | -0.05 | 0.05 | 0.63 | 1.17 | 0.85 | -0.04 | 0.02 | 0.06 | 1.157 | 0.381 | 45.20 | 3.8 |
| 11.8 | 1.42 | 0.97 | 0.90 | -0.09 | -0.06 | 0.08 | 0.66 | 0.97 | 0.78 | -0.05 | -0.06 | 0.08 | 1.109 | 0.362 | 43.34 | 3.5 |
| 11.9 | 1.46 | 1.09 | 1.01 | -0.08 | 0.00 | 0.03 | 0.80 | 0.91 | 0.84 | -0.03 | -0.10 | 0.06 | 1.150 | 0.368 | 44.36 | 3.5 |
| 12.0 | 1.34 | 1.10 | 0.92 | -0.06 | 0.07 | 0.05 | 0.92 | 0.93 | 0.81 | -0.05 | -0.06 | 0.02 | 1.128 | 0.393 | 47.81 | 3.8 |
| 12.1 | 1.19 | 1.14 | 1.00 | -0.06 | 0.08 | 0.04 | 0.82 | 0.81 | 0.69 | -0.04 | -0.04 | 0.01 | 1.109 | 0.349 | 42.77 | 3.0 |
| 12.2 | 1.28 | 1.19 | 1.11 | -0.05 | 0.06 | 0.04 | 0.62 | 0.79 | 0.61 | -0.05 | 0.01 | 0.01 | 1.132 | 0.297 | 36.75 | 2.3 |
| 12.3 | 1.48 | 1.29 | 1.26 | 0.00 | 0.00 | 0.07 | 0.60 | 0.76 | 0.59 | -0.04 | 0.01 | -0.03 | 1.192 | 0.274 | 34.12 | 2.3 |
| 12.4 | 1.52 | 1.37 | 1.33 | -0.04 | 0.02 | 0.05 | 0.82 | 0.82 | 0.74 | 0.00 | -0.05 | -0.01 | 1.229 | 0.324 | 40.74 | 3.1 |
| 12.5 | 1.33 | 1.38 | 1.35 | -0.02 | 0.04 | 0.03 | 0.79 | 1.12 | 0.76 | -0.04 | -0.07 | -0.14 | 1.220 | 0.365 | 46.24 | 3.7 |
| 12.6 | 1.40 | 0.90 | 1.28 | -0.01 | 0.12 | 0.24 | 0.71 | 1.03 | 0.78 | 0.02 | -0.06 | -0.13 | 1.153 | 0.365 | 46.64 | 4.0 |
| 12.7 | 1.45 | 1.12 | 1.30 | -0.03 | 0.12 | 0.22 | 0.73 | 0.67 | 0.74 | 0.02 | -0.03 | 0.03 | 1.176 | 0.304 | 39.18 | 2.8 |
| 12.8 | 1.47 | 1.19 | 1.38 | -0.05 | 0.12 | 0.16 | 0.77 | 0.80 | 0.76 | 0.00 | 0.00 | 0.04 | 1.204 | 0.323 | 41.86 | 3.1 |
| 12.9 | 1.40 | 1.17 | 1.44 | -0.03 | 0.14 | 0.16 | 0.79 | 0.76 | 0.82 | -0.03 | 0.03 | 0.02 | 1.202 | 0.328 | 42.93 | 3.1 |
| 13.0 | 1.40 | 1.20 | 1.38 | -0.01 | 0.12 | 0.13 | 0.70 | 0.69 | 0.88 | -0.02 | 0.05 | 0.04 | 1.194 | 0.317 | 41.82 | 2.9 |
| 13.1 | 1.51 | 1.26 | 1.45 | 0.03 | 0.14 | 0.18 | 0.71 | 0.65 | 0.88 | 0.00 | 0.08 | 0.00 | 1.225 | 0.305 | 40.50 | 2.9 |
| 13.2 | 1.44 | 1.34 | 1.34 | 0.03 | 0.07 | 0.16 | 0.72 | 0.71 | 0.93 | 0.08 | 0.12 | 0.03 | 1.216 | 0.323 | 43.19 | 3.1 |
| 13.3 | 1.45 | 1.20 | 1.29 | -0.05 | 0.06 | 0.21 | 0.63 | 0.61 | 0.82 | 0.09 | 0.10 | 0.05 | 1.183 | 0.290 | 39.04 | 2.6 |
| 13.4 | 1.58 | 1.35 | 1.37 | -0.07 | 0.06 | 0.23 | 0.59 | 0.57 | 0.86 | 0.04 | 0.11 | 0.07 | 1.229 | 0.276 | 37.42 | 2.7 |
| 13.5 | 1.64 | 1.38 | 1.31 | -0.06 | 0.04 | 0.18 | 0.61 | 0.55 | 0.79 | 0.01 | 0.11 | 0.12 | 1.230 | 0.265 | 36.20 | 2.5 |
| 13.6 | 1.79 | 1.52 | 1.41 | -0.04 | 0.02 | 0.20 | 0.64 | 0.55 | 0.68 | 0.02 | 0.09 | 0.09 | 1.277 | 0.244 | 33.59 | 2.7 |
| 13.7 | 1.82 | 1.52 | 1.55 | -0.06 | 0.04 | 0.21 | 0.81 | 0.66 | 0.77 | 0.02 | 0.09 | 0.15 | 1.308 | 0.286 | 39.77 | 3.3 |
| 13.8 | 1.72 | 1.48 | 1.47 | -0.06 | 0.02 | 0.16 | 0.81 | 0.53 | 0.73 | 0.01 | 0.13 | 0.12 | 1.276 | 0.271 | 37.89 | 2.9 |
| 13.9 | 1.79 | 1.70 | 1.63 | -0.05 | -0.02 | 0.22 | 0.78 | 0.54 | 0.78 | -0.01 | 0.11 | 0.16 | 1.334 | 0.263 | 37.11 | 3.3 |
| 14.0 | 1.78 | 1.68 | 1.53 | -0.05 | -0.05 | 0.13 | 0.94 | 0.76 | 0.97 | 0.01 | 0.11 | 0.23 | 1.331 | 0.334 | 47.38 | 4.1 |
| 14.1 | 1.81 | 1.67 | 1.52 | -0.02 | -0.05 | 0.09 | 0.95 | 0.77 | 0.88 | 0.02 | 0.07 | 0.17 | 1.331 | 0.324 | 46.35 | 3.9 |
| 14.2 | 1.77 | 1.60 | 1.48 | -0.07 | -0.07 | 0.13 | 0.95 | 0.71 | 0.77 | 0.04 | 0.06 | 0.15 | 1.308 | 0.310 | 44.68 | 3.6 |
| 14.3 | 1.80 | 1.72 | 1.72 | -0.10 | -0.04 | 0.15 | 1.03 | 0.69 | 0.76 | 0.01 | 0.00 | 0.14 | 1.356 | 0.304 | 44.06 | 3.9 |
| 14.4 | 1.74 | 1.78 | 1.78 | -0.10 | -0.03 | 0.18 | 1.16 | 0.79 | 0.94 | -0.07 | 0.07 | 0.19 | 1.376 | 0.352 | 51.33 | 4.6 |
| 14.5 | 1.58 | 1.75 | 1.71 | -0.02 | -0.07 | 0.16 | 1.03 | 0.80 | 1.01 | -0.07 | 0.01 | 0.25 | 1.342 | 0.352 | 51.71 | 4.4 |
| 14.6 | 1.70 | 1.84 | 1.77 | 0.00 | -0.06 | 0.17 | 0.97 | 0.80 | 0.98 | -0.03 | -0.06 | 0.26 | 1.372 | 0.333 | 49.21 | 4.4 |
| 14.7 | 1.80 | 1.93 | 1.82 | 0.00 | 0.01 | 0.14 | 0.95 | 0.85 | 1.13 | -0.01 | -0.08 | 0.32 | 1.404 | 0.348 | 51.88 | 4.9 |
| 14.8 | 1.85 | 1.92 | 1.75 | 0.04 | 0.09 | 0.06 | 1.10 | 1.06 | 1.17 | -0.02 | -0.07 | 0.35 | 1.413 | 0.394 | 59.11 | 5.5 |
| 14.9 | 1.77 | 1.78 | 1.72 | -0.01 | 0.14 | -0.01 | 1.30 | 1.24 | 1.38 | 0.06 | 0.04 | 0.45 | 1.405 | 0.466 | 70.43 | 6.5 |
| 15.0 | 1.63 | 1.75 | 1.60 | -0.05 | 0.07 | -0.07 | 1.19 | 1.10 | 1.27 | 0.01 | 0.09 | 0.29 | 1.361 | 0.436 | 66.34 | 5.7 |
| 15.1 | 1.72 | 1.65 | 1.55 | -0.01 | 0.01 | -0.11 | 1.26 | 1.27 | 1.43 | -0.03 | 0.08 | 0.35 | 1.369 | 0.483 | 73.92 | 6.5 |
| 15.2 | 1.68 | 1.59 | 1.45 | 0.03 | 0.03 | -0.16 | 1.20 | 1.09 | 1.25 | 0.06 | 0.02 | 0.24 | 1.330 | 0.443 | 68.27 | 5.6 |
| 15.3 | 1.71 | 1.63 | 1.60 | -0.04 | 0.13 | -0.14 | 1.22 | 1.05 | 1.11 | 0.05 | 0.02 | 0.20 | 1.349 | 0.418 | 64.75 | 5.3 |
| 15.4 | 1.52 | 1.55 | 1.31 | -0.05 | -0.06 | -0.20 | 1.30 | 1.06 | 1.28 | 0.00 | 0.13 | 0.16 | 1.296 | 0.468 | 73.07 | 5.8 |
| 15.5 | 1.65 | 1.72 | 1.57 | -0.05 | -0.03 | -0.09 | 1.32 | 1.07 | 1.19 | 0.02 | -0.01 | 0.10 | 1.356 | 0.440 | 69.08 | 5.6 |
| 16.0 | 1.50 | 1.66 | 1.52 | -0.05 | 0.05 | -0.04 | 1.19 | 1.17 | 1.22 | -0.02 | 0.13 | 0.09 | 1.327 | 0.449 | 72.78 | 5.5 |
| 16.5 | 1.45 | 1.63 | 1.35 | -0.09 | -0.06 | -0.13 | 1.29 | 1.58 | 1.62 | 0.09 | 0.16 | 0.30 | 1.337 | 0.559 | 93.50 | 7.5 |
| 17.0 | 1.49 | 1.28 | 1.22 | -0.03 | -0.07 | -0.21 | 1.17 | 1.40 | 1.33 | -0.02 | -0.02 | -0.03 | 1.263 | 0.514 | 88.52 | 6.4 |
| 17.5 | 1.42 | 1.23 | 1.18 | -0.08 | -0.07 | -0.23 | 1.48 | 1.38 | 1.38 | 0.01 | 0.12 | -0.05 | 1.262 | 0.560 | 99.36 | 7.2 |
| 18.0 | 1.37 | 1.27 | 1.31 | -0.08 | 0.06 | -0.11 | 1.53 | 1.37 | 1.31 | -0.09 | 0.04 | -0.11 | 1.273 | 0.550 | 100.30 | 6.9 |
| 18.5 | 1.09 | 1.12 | 1.01 | -0.01 | -0.09 | 0.05 | 1.78 | 1.37 | 1.55 | -0.09 | 0.03 | -0.20 | 1.219 | 0.642 | 120.42 | 8.6 |
| 19.0 | 0.78 | 1.02 | 0.96 | 0.02 | -0.12 | -0.01 | 1.48 | 1.32 | 1.47 | -0.08 | 0.10 | -0.10 | 1.142 | 0.622 | 119.74 | 8.3 |
| 19.5 | 0.83 | 0.99 | 0.86 | 0.06 | -0.16 | 0.04 | 1.44 | 1.23 | 1.33 | -0.01 | 0.04 | -0.07 | 1.116 | 0.596 | 117.86 | 7.8 |
| 20.0 | 0.70 | 0.97 | 0.68 | -0.05 | -0.18 | 0.10 | 1.35 | 1.33 | 1.19 | 0.07 | -0.04 | -0.12 | 1.072 | 0.603 | 122.17 | 8.2 |
| 20.5 | 0.65 | 0.91 | 0.81 | -0.07 | -0.11 | 0.14 | 1.27 | 1.41 | 1.30 | -0.05 | -0.13 | 0.13 | 1.080 | 0.614 | 127.56 | 8.3 |
| 21.0 | 0.56 | 0.61 | 0.58 | 0.02 | -0.01 | -0.04 | 1.20 | 1.36 | 1.18 | -0.04 | -0.16 | 0.11 | 0.990 | 0.628 | 133.75 | 9.1 |
| 21.5 | 0.61 | 0.65 | 0.65 | -0.02 | 0.02 | -0.06 | 1.07 | 1.25 | 1.15 | -0.05 | -0.05 | -0.01 | 0.988 | 0.584 | 127.33 | 8.0 |
| 22.0 | 0.49 | 0.63 | 0.50 | -0.01 | 0.07 | -0.02 | 1.02 | 1.13 | 1.02 | -0.05 | -0.05 | -0.02 | 0.929 | 0.568 | 126.70 | 8.2 |
| 22.5 | 0.55 | 0.58 | 0.50 | 0.00 | 0.01 | -0.03 | 0.89 | 1.09 | 1.04 | -0.02 | -0.02 | -0.01 | 0.918 | 0.549 | 125.18 | 7.8 |
| 23.0 | 0.52 | 0.50 | 0.42 | -0.02 | 0.03 | -0.06 | 0.91 | 1.11 | 0.92 | -0.04 | -0.01 | -0.01 | 0.886 | 0.552 | 128.79 | 8.3 |
| 23.5 | 0.47 | 0.38 | 0.45 | 0.02 | 0.03 | 0.00 | 0.76 | 0.95 | 0.72 | -0.01 | -0.02 | -0.04 | 0.821 | 0.493 | 117.36 | 7.7 |
| 24.0 | 0.54 | 0.46 | 0.51 | -0.02 | 0.03 | 0.01 | 0.75 | 0.86 | 0.69 | -0.04 | 0.00 | -0.01 | 0.842 | 0.455 | 110.56 | 6.4 |
| 24.5 | 0.51 | 0.38 | 0.52 | 0.03 | 0.01 | 0.00 | 0.71 | 0.81 | 0.70 | -0.02 | 0.00 | -0.04 | 0.821 | 0.452 | 112.25 | 6.8 |
| 25.0 | 0.54 | 0.44 | 0.62 | 0.00 | 0.01 | 0.01 | 0.66 | 0.75 | 0.69 | 0.00 | -0.03 | -0.04 | 0.842 | 0.416 | 105.46 | 5.6 |

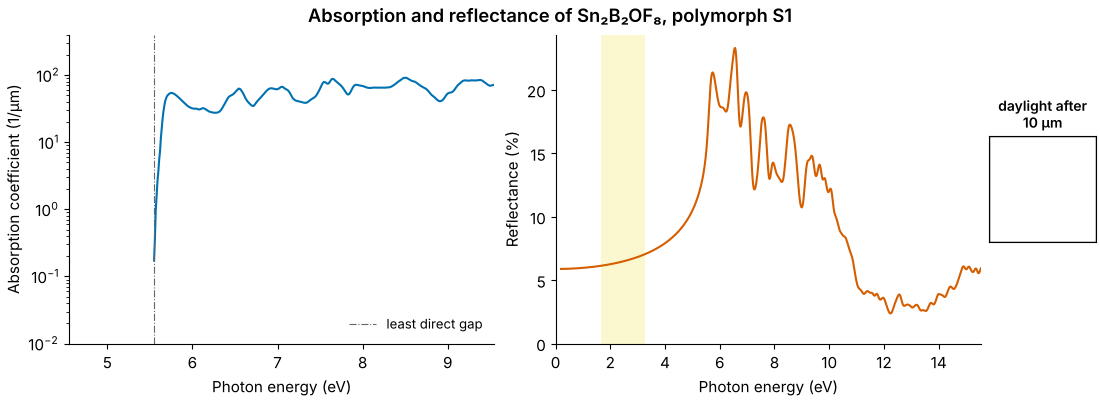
The absorption coefficient of the mean permittivity (left), and the reflectance face on as a mean over polarisations, smoothed by 0.05 eV (middle), moved up by 0.73 eV to HSE06's gap. Yellow marks the visible range. The square is the colour of daylight after 10 µm of the crystal, with no loss to reflection.

Daylight that has passed 10 µm of the crystal has the CIELAB coordinates L* 100, a* 0, b* 0, which is colourless. With no shift it has L* 100, a* 0, b* 0, which is colourless. Daylight and the eye are the CIE's standards, D65 and the observer of 1931.

These are the most prominent peaks of the mean ε₂ between bands below 16 eV, after smoothing by 0.1 eV. The shares are those of the transitions within 0.25 eV of each, by the shells on which they start and end.

| Energy (eV) | ε₂ | Largest shares |
| --- | --- | --- |
| 5.78 | 3.22 | Sn s → Sn p 27% and F p → Sn p 25% |
| 6.50 | 2.98 | F p → Sn p 27% and Sn s → Sn p 26% |
| 6.94 | 3.11 | F p → Sn p 28%, Sn s → Sn p 24% and O p → Sn p 9% |
| 7.60 | 3.33 | F p → Sn p 31%, Sn s → Sn p 24% and O p → Sn p 8% |
| 8.44 | 2.75 | F p → Sn p 35%, Sn s → Sn p 15% and O p → Sn p 10% |
| 9.22 | 2.42 | F p → Sn p 48%, F p → F p 11% and Sn s → Sn p 9% |

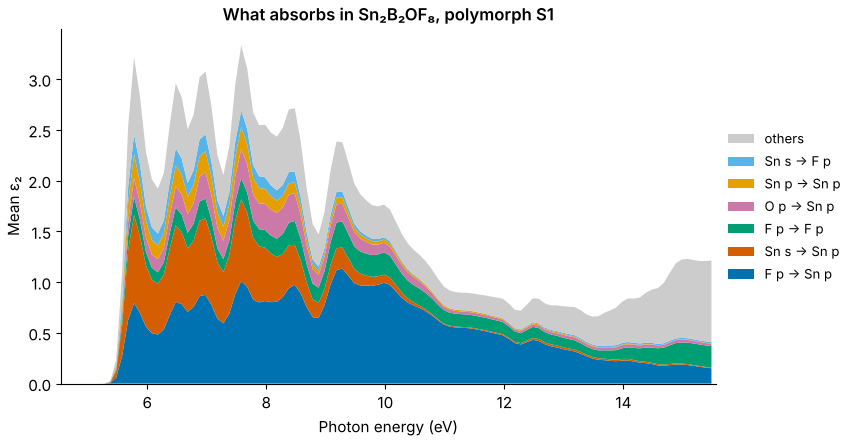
The mean ε₂, moved up by 0.73 eV to HSE06's gap, smoothed by 0.1 eV and split by the shells on which its transitions start and end. The shares are those at the coarser mesh's points, by the states' weights in the atoms' spheres.

#### Energy loss and films

A fast electron loses energy in proportion to −Im(1/ε), which peaks at a plasmon, where ε₁ passes through zero. A peak at which ε₁ stays far from zero comes from transitions between bands, and the main plasmon can lie above the range shown. Local fields, which are left out, move such peaks, and transitions above 30 eV count here only by their static part. The curve is highest near the end of its range, and isn't reliable there, since local fields can damp such a rise strongly and the calculated bands are running out.

A free-standing film of thickness d passes the share |(1 − r²) e^(iδ) / (1 − r² e^(2iδ))|² of the light, with r = (√ε − 1)/(√ε + 1) and δ = 2π √ε d/λ. The table gives it in %, for the mean permittivity.

| Wavelength (nm) | 50 nm | 200 nm | 1000 nm |
| --- | --- | --- | --- |
| 193 | 7.2 | 0.0 | 0.0 |
| 248 | 83.6 | 88.5 | 87.6 |
| 355 | 74.7 | 99.4 | 89.1 |
| 405 | 77.0 | 82.2 | 76.4 |
| 486 | 81.0 | 79.2 | 98.9 |
| 589 | 85.2 | 95.4 | 82.6 |
| 656 | 87.4 | 99.9 | 98.5 |
| 1064 | 94.4 | 81.0 | 97.5 |
| 1550 | 97.2 | 79.8 | 96.4 |
| 2500 | 98.9 | 87.4 | 84.4 |

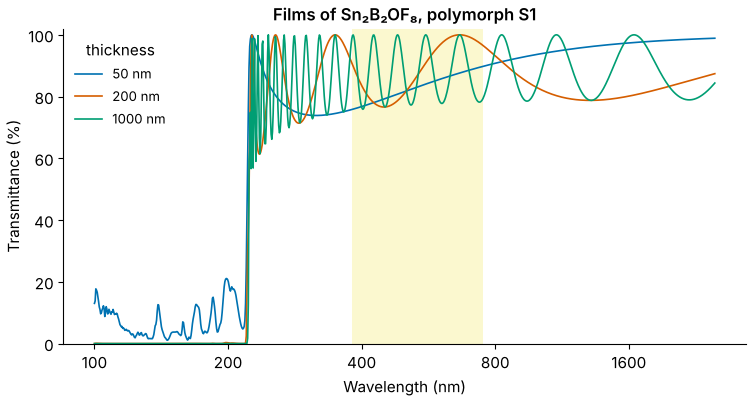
The transmittance of free-standing films of fine grains, with their interference fringes, moved up by 0.73 eV to HSE06's gap. Yellow marks the visible range.

#### Refractive index

Under the gap the principal indices are the roots of the tensor's eigenvalues, and the birefringence is the greatest less the least. The lattice's part, which lowers the index in the infrared, is left out.

| Wavelength (nm) | Least | Middle | Greatest | Mean | Birefringence |
| --- | --- | --- | --- | --- | --- |
| 248 | 1.840 | 1.869 | 2.162 | 1.957 | 0.322 |
| 355 | 1.705 | 1.706 | 1.802 | 1.738 | 0.097 |
| 405 | 1.683 | 1.684 | 1.764 | 1.710 | 0.081 |
| 486 | 1.662 | 1.665 | 1.731 | 1.686 | 0.070 |
| 589 | 1.648 | 1.652 | 1.711 | 1.670 | 0.063 |
| 656 | 1.642 | 1.647 | 1.703 | 1.664 | 0.060 |
| 1064 | 1.629 | 1.634 | 1.683 | 1.649 | 0.055 |
| 1550 | 1.624 | 1.630 | 1.677 | 1.644 | 0.053 |
| 2500 | 1.622 | 1.628 | 1.674 | 1.642 | 0.052 |
| 5000 | 1.621 | 1.627 | 1.673 | 1.640 | 0.052 |

The Abbe number is (n₅₈₉ − 1)/(n₄₈₆ − n₆₅₆) = 0.6701/0.02211 = 30. Infrared phonons and excitons, which are missing, would both lower it.

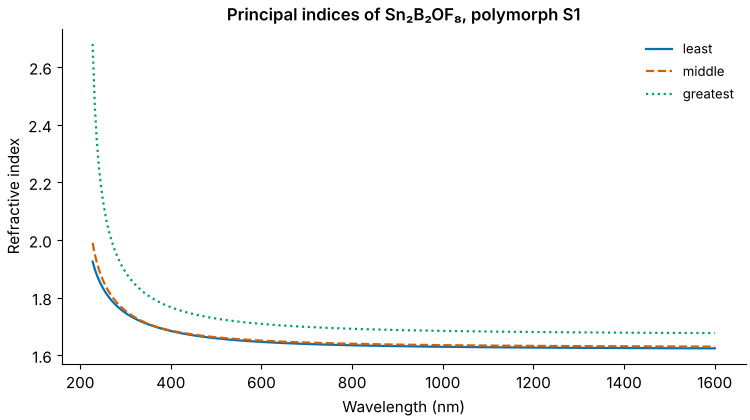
The three principal refractive indices where the crystal doesn't absorb by direct transitions, moved up by 0.73 eV to HSE06's gap. The lattice's part is left out.

Up to 4.16 eV the mean permittivity fits Sellmeier's form n² = 1.7462 + 0.9447 λ²/(λ² − 0.03277), with λ in µm, and misses by 4.6e-04 as a root mean square. From it come the group index, n − λ dn/dλ, and the dispersion of the group velocity, λ³/(2πc²) d²n/dλ². The lattice's part, which turns the dispersion negative in the infrared, is left out.

| Wavelength (nm) | Index | Group index | Dispersion (fs²/mm) |
| --- | --- | --- | --- |
| 355 | 1.739 | 1.997 | 691 |
| 405 | 1.711 | 1.883 | 482 |
| 486 | 1.686 | 1.791 | 323 |
| 589 | 1.670 | 1.735 | 230 |
| 656 | 1.664 | 1.715 | 194 |
| 1064 | 1.649 | 1.667 | 103 |
| 1550 | 1.644 | 1.652 | 67 |
| 2500 | 1.642 | 1.645 | 41 |

#### Excitons

The gap is indirect, so this is the exciton between the two band edges, and not the one that light makes directly. The band structure's run gave the edges' curvatures along x, y and z, as inverse masses in units of the free electron's: 0.231, 0.399, 1.155 for holes and 0.787, 0.735, 0.829 for electrons. Their means are 0.595 and 0.784, so the reduced mass is μ = 1/(0.595 + 0.784) = 0.725. With the electronic permittivity ε = 2.69, the hydrogen model binds an exciton by 13.606 eV × μ/ε² = 1363 meV, at a radius of 0.529 Å × ε/μ = 2.0 Å. That radius is under 8 Å, the least at which the model is trusted here, so the number only says that the exciton is tightly bound.

#### Error bars

Each value was found again from the coarser mesh's spectrum, and with the gap raised by its own error bar. Its error bar is the root of the sum of the two changes' squares. That covers the sampling of the Brillouin zone alone. The last column has each value with r²SCAN+rVV10's own gap, and so shows how much it hangs on the functional. Neither covers excitons, local fields or the lattice's motion.

|  | Finer mesh | Coarser mesh | Gap raised by its error bar | ± | With no shift |
| --- | --- | --- | --- | --- | --- |
| Mean electronic permittivity after the shift | 2.690 | 2.689 | 2.690 | 0.002 | 2.826 |
| Least principal permittivity | 2.627 | 2.625 | 2.627 | 0.002 | 2.752 |
| Greatest principal permittivity | 2.797 | 2.795 | 2.796 | 0.002 | 2.955 |
| Mean index at 589 nm | 1.6701 | 1.6694 | 1.6699 | 0.0007 | 1.7217 |
| Birefringence at 589 nm without local fields | 0.0629 | 0.0626 | 0.0629 | 0.0003 | 0.0784 |
| Abbe number | 30.3 | 30.4 | 30.3 | 0.1 | 23.0 |
| Energy at which absorption first reaches 1 per µm (eV) | 5.570 | 5.581 | 5.573 | 0.011 | 4.846 |
| Absorption 0.5 eV above the least direct gap (1/µm) | 31.51 | 32.00 | 31.54 | 0.49 | 27.83 |
| Absorption 1 eV above the least direct gap (1/µm) | 62.62 | 53.16 | 62.73 | 9.46 | 57.65 |
| Reflectance at 589 nm (%) | 6.30 | 6.29 | 6.30 | 0.01 | 7.03 |

The error bar of HSE06's gaps is the 0.0029 eV between its two meshes, and covers the mesh alone.

#### Limits

The least gap is 0.12 eV under the least direct one, and absorption between the two, which needs a phonon, is left out.

The shift rests on HSE06. Another hybrid can give another gap, which the error bars don't cover.

The exciton's radius is too small for the hydrogen model, so its binding is only a rough size.

Local fields differ between the axes, so they can change the birefringence by far more than its error bar here. A self-consistent response to a field includes them, and this spectrum doesn't.



Further known sources of error: the limited number of empty bands.

## Carrier masses of Sn2B2OF8 (S1)

The bands are VASP's, in r²SCAN, with a Hubbard U where the polymorph has one.

The values are those of state S1, which stands for the polymorph.

### The bands

The cell, in Å, is the one relaxed in r²SCAN+rVV10, with 13 atoms. Tensors below are in its Cartesian frame, directions in square brackets are the nearest short multiples of its vectors, within 8°, and k-points are fractions of its reciprocal vectors.

```
    4.6123     0.0729     0.0260
   -0.7287     6.4822    -0.0481
   -2.2893    -2.9688     5.5415
```

The density was found in r²SCAN with spin–orbit coupling, in VASP, with plane waves to 500 eV on a 6×5×5 mesh. rVV10, which serves the forces, is left out.

VASP printed these iterations, with the energy, its change and the residuals:

```
       N       E                     dE             d eps       ncg     rms          rms(c)
DAV:   1    -0.130383740535E+03   -0.13038E+03   -0.23024E+00 60290   0.222E+01    0.122E+00
DAV:   2    -0.130425785672E+03   -0.42045E-01   -0.56383E-01 71510   0.843E+00    0.111E+00
DAV:   3    -0.130420613086E+03    0.51726E-02   -0.31136E-02 74980   0.207E+00    0.853E-01
DAV:   4    -0.130422198026E+03   -0.15849E-02   -0.50735E-02 73080   0.290E+00    0.393E-01
DAV:   5    -0.130427891565E+03   -0.56935E-02   -0.17298E-02 72620   0.112E+00    0.315E-01
DAV:   6    -0.130427633779E+03    0.25779E-03   -0.10377E-02 73260   0.166E+00    0.898E-02
DAV:   7    -0.130427616332E+03    0.17447E-04   -0.14655E-03 70170   0.452E-01    0.429E-02
DAV:   8    -0.130427709811E+03   -0.93478E-04   -0.52218E-04 61370   0.319E-01    0.478E-02
DAV:   9    -0.130427686541E+03    0.23270E-04   -0.15534E-04 38570   0.213E-01    0.201E-02
DAV:  10    -0.130427676465E+03    0.10076E-04   -0.11786E-04 40830   0.151E-01    0.708E-03
DAV:  11    -0.130427681189E+03   -0.47239E-05   -0.24366E-05 29980   0.156E-01    0.612E-03
DAV:  12    -0.130427683897E+03   -0.27082E-05   -0.20043E-05 30420   0.906E-02    0.542E-03
DAV:  13    -0.130427687275E+03   -0.33776E-05   -0.11346E-05 29370   0.109E-01    0.277E-03
DAV:  14    -0.130427688213E+03   -0.93850E-06   -0.94415E-06 28480   0.637E-02
   1 F= -.13042769E+03 E0= -.13042769E+03  d E =-.284102E-22  mag=    -0.0000    -0.0000     0.0000
```

Transport needs the bands' slopes within a few kT of each edge, which a uniform mesh smooths over where a valley is narrow. So the levels were found on a 10×8×8 mesh, and its spacing was then halved, up to three times, wherever a band bends sharply near an edge. That gave 591 distinct k-points, 324 of them on the uniform mesh. 4 valence and 6 conduction bands come within 1.2 eV of the edges, and BoltzTraP2 fitted each by a Fourier series that reaches 84 Å in real space. The density, the levels and the fit took 2884 s on 60 CPUs (AMD EPYC).

These are the levels in eV that VASP returned at the 160 k-points that come nearest to either edge, with the nearest first. V1 is the highest valence level and C1 the lowest conduction level.

| k | V3 | V2 | V1 | C1 | C2 | C3 |
| --- | --- | --- | --- | --- | --- | --- |
| (0, 0.5, 0.5) | −0.2661 | 0.9608 | 0.9608 | 5.7846 | 5.7846 | 6.4704 |
| (0, 0.438, −0.438) | −0.2789 | 0.9593 | 0.9604 | 5.7831 | 5.7928 | 6.4874 |
| (0, 0.375, −0.375) | −0.3137 | 0.9563 | 0.9584 | 5.7892 | 5.8060 | 6.5562 |
| (0.4, 0.125, −0.25) | 0.0466 | 0.7685 | 0.7733 | 5.6190 | 5.6477 | 6.3520 |
| (0.35, 0.125, −0.188) | −0.0346 | 0.7712 | 0.7780 | 5.6201 | 5.6516 | 6.3793 |
| (0, 0.312, −0.312) | −0.3520 | 0.9522 | 0.9549 | 5.8025 | 5.8224 | 6.6648 |
| (0.35, 0.062, −0.125) | −0.0450 | 0.7877 | 0.7951 | 5.6214 | 5.6486 | 6.3501 |
| (0.4, 0.188, −0.312) | 0.0610 | 0.7502 | 0.7542 | 5.6219 | 5.6567 | 6.3941 |
| (0.05, 0.438, 0.5) | −0.2566 | 0.9513 | 0.9535 | 5.7822 | 5.8045 | 6.4814 |
| (0.05, −0.438, 0.438) | −0.2603 | 0.9505 | 0.9532 | 5.7798 | 5.7949 | 6.4890 |
| (0.05, 0.375, −0.438) | −0.2823 | 0.9502 | 0.9529 | 5.7831 | 5.8069 | 6.5330 |
| (0.05, −0.375, 0.375) | −0.2893 | 0.9488 | 0.9524 | 5.7889 | 5.8043 | 6.5565 |
| (0.05, 0.5, 0.5) | −0.2549 | 0.9502 | 0.9523 | 5.7753 | 5.7942 | 6.4713 |
| (0.05, 0.5, 0.438) | −0.2578 | 0.9499 | 0.9521 | 5.7888 | 5.8111 | 6.4793 |
| (0.4, 0.062, −0.188) | 0.0349 | 0.7850 | 0.7906 | 5.6237 | 5.6477 | 6.3147 |
| (0, 0.25, −0.25) | −0.3813 | 0.9481 | 0.9511 | 5.8201 | 5.8398 | 6.7939 |
| (0.35, 0.188, −0.25) | −0.0170 | 0.7525 | 0.7587 | 5.6248 | 5.6620 | 6.4160 |
| (0.05, 0.312, −0.375) | −0.3247 | 0.9474 | 0.9506 | 5.7935 | 5.8170 | 6.6252 |
| (0.05, −0.312, 0.312) | −0.3274 | 0.9457 | 0.9500 | 5.8036 | 5.8199 | 6.6630 |
| (0.05, 0.438, −0.438) | −0.2774 | 0.9479 | 0.9499 | 5.7753 | 5.8010 | 6.4998 |
| (0.05, −0.438, 0.375) | −0.2848 | 0.9465 | 0.9492 | 5.7993 | 5.8255 | 6.5208 |
| (0.35, 0.125, −0.25) | −0.0338 | 0.7920 | 0.7966 | 5.6264 | 5.6598 | 6.4602 |
| (0.4, 0.125, −0.188) | 0.0433 | 0.7546 | 0.7608 | 5.6266 | 5.6530 | 6.2490 |
| (0.4, 0.062, −0.125) | 0.0359 | 0.7734 | 0.7800 | 5.6273 | 5.6502 | 6.2180 |
| (0.35, 0.188, −0.312) | −0.0111 | 0.7786 | 0.7825 | 5.6282 | 5.6684 | 6.4907 |
| (0, 0.188, −0.188) | −0.4020 | 0.9445 | 0.9472 | 5.8385 | 5.8552 | 6.9194 |
| (0.05, 0.25, −0.312) | −0.3644 | 0.9434 | 0.9469 | 5.8118 | 5.8324 | 6.7407 |
| (0.05, 0.375, −0.375) | −0.3188 | 0.9440 | 0.9464 | 5.7807 | 5.8122 | 6.5658 |
| (0.05, −0.25, 0.25) | −0.3607 | 0.9417 | 0.9464 | 5.8217 | 5.8381 | 6.7917 |
| (0.35, 0, −0.062) | −0.0484 | 0.7994 | 0.8075 | 5.6292 | 5.6538 | 6.3323 |
| (0.05, −0.375, 0.312) | −0.3241 | 0.9419 | 0.9452 | 5.8127 | 5.8438 | 6.6032 |
| (0.1, 0.5, 0.438) | −0.2292 | 0.9439 | 0.9452 | 5.7875 | 5.8160 | 6.5032 |
| (0, 0.375, −0.438) | −0.2762 | 0.9400 | 0.9448 | 5.7807 | 5.8050 | 6.5207 |
| (0.1, 0.438, 0.5) | −0.2346 | 0.9438 | 0.9444 | 5.7789 | 5.8106 | 6.5106 |
| (0, 0.125, −0.125) | −0.4166 | 0.9422 | 0.9442 | 5.8545 | 5.8665 | 7.0206 |
| (0.1, −0.438, 0.375) | −0.2499 | 0.9416 | 0.9441 | 5.7994 | 5.8266 | 6.5351 |
| (0, 0.312, −0.375) | −0.3139 | 0.9385 | 0.9438 | 5.7939 | 5.8175 | 6.6143 |
| (0.4, 0.188, −0.25) | 0.0541 | 0.7325 | 0.7382 | 5.6318 | 5.6635 | 6.2874 |
| (0, 0.438, 0.5) | −0.2579 | 0.9393 | 0.9436 | 5.7772 | 5.8030 | 6.4679 |
| (0.35, 0.062, −0.188) | −0.0503 | 0.8045 | 0.8101 | 5.6322 | 5.6602 | 6.4336 |
| (0.4, 0.25, −0.375) | 0.0751 | 0.7335 | 0.7370 | 5.6326 | 5.6743 | 6.4316 |
| (0.05, 0.312, −0.312) | −0.3592 | 0.9400 | 0.9426 | 5.7915 | 5.8254 | 6.6681 |
| (0.05, −0.188, 0.188) | −0.3859 | 0.9379 | 0.9426 | 5.8390 | 5.8547 | 6.9214 |
| (0.05, 0.188, −0.25) | −0.3922 | 0.9391 | 0.9424 | 5.8335 | 5.8494 | 6.8565 |
| (0.1, 0.375, −0.438) | −0.2666 | 0.9413 | 0.9424 | 5.7767 | 5.8108 | 6.5571 |
| (0, 0.062, −0.062) | −0.4259 | 0.9410 | 0.9421 | 5.8658 | 5.8720 | 7.0895 |
| (0.1, −0.375, 0.312) | −0.2861 | 0.9376 | 0.9413 | 5.8133 | 5.8409 | 6.6121 |
| (0, 0, 0) | −0.4292 | 0.9410 | 0.9410 | 5.8718 | 5.8718 | 7.1290 |
| (0, 0.25, −0.312) | −0.3535 | 0.9353 | 0.9409 | 5.8143 | 5.8372 | 6.7339 |
| (0, 0.5, 0.438) | −0.2678 | 0.9366 | 0.9407 | 5.7818 | 5.8118 | 6.4652 |
| (0.05, −0.312, 0.25) | −0.3578 | 0.9368 | 0.9407 | 5.8282 | 5.8622 | 6.7206 |
| (0.4, 0, −0.062) | 0.0316 | 0.7857 | 0.7926 | 5.6349 | 5.6561 | 6.1983 |
| (0.35, 0.25, −0.312) | 0.0051 | 0.7353 | 0.7410 | 5.6352 | 5.6788 | 6.4521 |
| (0.4, 0, −0.125) | 0.0263 | 0.7967 | 0.8030 | 5.6354 | 5.6566 | 6.2879 |
| (0.05, −0.125, 0.125) | −0.4041 | 0.9350 | 0.9393 | 5.8517 | 5.8667 | 7.0271 |
| (0.1, 0.312, −0.375) | −0.3138 | 0.9376 | 0.9391 | 5.7825 | 5.8161 | 6.6393 |
| (0.05, 0.25, −0.25) | −0.3864 | 0.9366 | 0.9390 | 5.8061 | 5.8392 | 6.7860 |
| (0.05, 0.125, −0.188) | −0.4103 | 0.9353 | 0.9383 | 5.8533 | 5.8655 | 6.9520 |
| (0.35, 0.25, −0.375) | 0.0133 | 0.7675 | 0.7709 | 5.6382 | 5.6857 | 6.5239 |
| (0, 0.188, −0.25) | −0.3840 | 0.9312 | 0.9369 | 5.8364 | 5.8591 | 6.8598 |
| (0.05, −0.062, 0.062) | −0.4164 | 0.9333 | 0.9368 | 5.8574 | 5.8729 | 7.0701 |
| (0.05, −0.25, 0.188) | −0.3821 | 0.9326 | 0.9366 | 5.8441 | 5.8783 | 6.8526 |
| (0, 0.438, −0.375) | −0.3027 | 0.9323 | 0.9364 | 5.7914 | 5.8282 | 6.5130 |
| (0.05, 0.188, −0.188) | −0.4046 | 0.9341 | 0.9363 | 5.8220 | 5.8518 | 6.8948 |
| (0.1, 0.25, −0.312) | −0.3566 | 0.9336 | 0.9352 | 5.7955 | 5.8252 | 6.7384 |
| (0.05, 0, 0) | −0.4227 | 0.9324 | 0.9350 | 5.8561 | 5.8735 | 7.0624 |
| (0.05, 0.062, −0.125) | −0.4209 | 0.9323 | 0.9347 | 5.8668 | 5.8794 | 7.0184 |
| (0.05, 0.125, −0.125) | −0.4165 | 0.9329 | 0.9347 | 5.8369 | 5.8623 | 6.9772 |
| (0.05, 0.062, −0.062) | −0.4227 | 0.9323 | 0.9343 | 5.8488 | 5.8697 | 7.0314 |
| (0.05, −0.188, 0.125) | −0.4001 | 0.9298 | 0.9336 | 5.8579 | 5.8898 | 6.9734 |
| (0.4, 0.125, −0.312) | 0.0590 | 0.7724 | 0.7757 | 5.6422 | 5.6755 | 6.4401 |
| (0.35, 0.062, −0.062) | −0.0284 | 0.7593 | 0.7682 | 5.6424 | 5.6703 | 6.2698 |
| (0.4, 0.25, −0.312) | 0.0668 | 0.7112 | 0.7164 | 5.6424 | 5.6802 | 6.3259 |
| (0.35, −0.062, 0) | −0.0462 | 0.8051 | 0.8137 | 5.6427 | 5.6670 | 6.3262 |
| (0, 0.125, −0.188) | −0.4051 | 0.9273 | 0.9326 | 5.8549 | 5.8788 | 6.9710 |
| (0.05, 0, −0.062) | −0.4246 | 0.9302 | 0.9325 | 5.8730 | 5.8901 | 7.0586 |
| (0, 0.375, −0.312) | −0.3453 | 0.9275 | 0.9318 | 5.8039 | 5.8472 | 6.5981 |
| (0.05, −0.125, 0.062) | −0.4135 | 0.9286 | 0.9318 | 5.8678 | 5.8958 | 7.0535 |
| (0.4, 0.188, −0.375) | 0.0753 | 0.7589 | 0.7612 | 5.6438 | 5.6842 | 6.4799 |
| (0.05, −0.062, 0) | −0.4219 | 0.9289 | 0.9315 | 5.8730 | 5.8958 | 7.0743 |
| (0.1, 0.188, −0.25) | −0.3846 | 0.9302 | 0.9315 | 5.8129 | 5.8364 | 6.8309 |
| (0.35, 0, −0.125) | −0.0596 | 0.8138 | 0.8205 | 5.6446 | 5.6691 | 6.4108 |
| (0.35, 0.125, −0.125) | −0.0235 | 0.7393 | 0.7479 | 5.6450 | 5.6764 | 6.2913 |
| (0.1, −0.375, 0.375) | −0.2496 | 0.9248 | 0.9303 | 5.7779 | 5.8065 | 6.5654 |
| (0.3, 0.125, −0.188) | −0.1356 | 0.7981 | 0.8046 | 5.6454 | 5.6828 | 6.5052 |
| (0.1, 0.375, 0.5) | −0.2307 | 0.9255 | 0.9298 | 5.7994 | 5.8419 | 6.5355 |
| (0.1, −0.312, 0.312) | −0.2867 | 0.9236 | 0.9298 | 5.7915 | 5.8183 | 6.6595 |
| (0.35, 0, 0) | −0.0272 | 0.7729 | 0.7820 | 5.6462 | 5.6724 | 6.2595 |
| (0, 0.062, −0.125) | −0.4187 | 0.9241 | 0.9289 | 5.8660 | 5.8930 | 7.0521 |
| (0.1, −0.438, 0.438) | −0.2254 | 0.9241 | 0.9288 | 5.7693 | 5.8011 | 6.5059 |
| (0.1, 0.438, 0.438) | −0.2202 | 0.9245 | 0.9287 | 5.8074 | 5.8501 | 6.5031 |
| (0.1, 0.125, −0.188) | −0.4012 | 0.9276 | 0.9284 | 5.8309 | 5.8480 | 6.9010 |
| (0.1, 0.312, −0.438) | −0.2673 | 0.9238 | 0.9284 | 5.8034 | 5.8441 | 6.6054 |
| (0, 0.312, −0.25) | −0.3757 | 0.9233 | 0.9277 | 5.8182 | 5.8650 | 6.7124 |
| (0.1, −0.25, 0.25) | −0.3241 | 0.9208 | 0.9276 | 5.8074 | 5.8335 | 6.7723 |
| (0.3, 0.188, −0.25) | −0.1116 | 0.7842 | 0.7902 | 5.6480 | 5.6911 | 6.5229 |
| (0.3, 0.062, −0.125) | −0.1482 | 0.8107 | 0.8181 | 5.6484 | 5.6813 | 6.4862 |
| (0.1, 0.062, −0.125) | −0.4097 | 0.9254 | 0.9266 | 5.8459 | 5.8595 | 6.9479 |
| (0.4, −0.062, 0) | 0.0296 | 0.7901 | 0.7971 | 5.6492 | 5.6714 | 6.1910 |
| (0.1, −0.062, 0) | −0.4053 | 0.9227 | 0.9260 | 5.8605 | 5.8786 | 6.9974 |
| (0.1, 0, −0.062) | −0.4108 | 0.9237 | 0.9259 | 5.8558 | 5.8704 | 6.9783 |
| (0, 0, 0.062) | −0.4256 | 0.9215 | 0.9258 | 5.8694 | 5.9007 | 7.0923 |
| (0.1, 0.5, 0.5) | −0.2248 | 0.9213 | 0.9255 | 5.7657 | 5.8025 | 6.4915 |
| (0.1, 0.5, 0.375) | −0.2378 | 0.9210 | 0.9253 | 5.8235 | 5.8673 | 6.5164 |
| (0.35, 0.312, −0.375) | 0.0264 | 0.7232 | 0.7287 | 5.6502 | 5.7006 | 6.4800 |
| (0.45, 0.125, −0.25) | 0.0987 | 0.7517 | 0.7558 | 5.6503 | 5.6758 | 6.2336 |
| (0.4, 0.062, −0.25) | 0.0434 | 0.7857 | 0.7901 | 5.6504 | 5.6776 | 6.4040 |
| (0.1, 0.25, −0.375) | −0.3176 | 0.9199 | 0.9248 | 5.8188 | 5.8554 | 6.6974 |
| (0, 0.25, −0.188) | −0.3956 | 0.9201 | 0.9244 | 5.8330 | 5.8801 | 6.8372 |
| (0.4, 0.312, −0.438) | 0.0847 | 0.7224 | 0.7256 | 5.6511 | 5.6997 | 6.4544 |
| (0, 0.062, 0) | −0.4260 | 0.9195 | 0.9235 | 5.8663 | 5.9024 | 7.0790 |
| (0.15, −0.438, 0.375) | −0.2016 | 0.9195 | 0.9232 | 5.7883 | 5.8269 | 6.5564 |
| (0.45, 0.188, −0.312) | 0.1067 | 0.7298 | 0.7332 | 5.6524 | 5.6829 | 6.2756 |
| (0.15, 0.438, 0.438) | −0.1831 | 0.9207 | 0.9230 | 5.8049 | 5.8538 | 6.5431 |
| (0, 0.188, −0.125) | −0.4102 | 0.9187 | 0.9228 | 5.8469 | 5.8917 | 6.9479 |
| (0.35, 0.188, −0.188) | −0.0116 | 0.7159 | 0.7241 | 5.6528 | 5.6892 | 6.3223 |
| (0.15, −0.375, 0.312) | −0.2343 | 0.9178 | 0.9226 | 5.8004 | 5.8358 | 6.6189 |
| (0.4, −0.062, −0.062) | 0.0201 | 0.8019 | 0.8088 | 5.6529 | 5.6742 | 6.2740 |
| (0, 0.125, −0.062) | −0.4205 | 0.9186 | 0.9225 | 5.8583 | 5.8992 | 7.0292 |
| (0.15, 0.375, 0.5) | −0.1967 | 0.9199 | 0.9223 | 5.7928 | 5.8419 | 6.5700 |
| (0.15, 0.5, 0.375) | −0.1955 | 0.9188 | 0.9217 | 5.8227 | 5.8704 | 6.5507 |
| (0.15, 0.5, 0.438) | −0.1855 | 0.9191 | 0.9217 | 5.7772 | 5.8195 | 6.5333 |
| (0.1, −0.125, 0.125) | −0.3780 | 0.9147 | 0.9212 | 5.8303 | 5.8578 | 6.9621 |
| (0.1, 0.438, −0.438) | −0.2516 | 0.9170 | 0.9210 | 5.7660 | 5.8085 | 6.5220 |
| (0.05, −0.312, 0.375) | −0.2855 | 0.9133 | 0.9207 | 5.7852 | 5.8182 | 6.6087 |
| (0.45, 0.062, −0.188) | 0.0910 | 0.7705 | 0.7750 | 5.6548 | 5.6766 | 6.1956 |
| (0.1, −0.438, 0.312) | −0.2761 | 0.9155 | 0.9203 | 5.8422 | 5.8891 | 6.5730 |
| (0.1, 0.188, −0.312) | −0.3612 | 0.9150 | 0.9198 | 5.8410 | 5.8725 | 6.7909 |
| (0.3, 0.062, −0.062) | −0.1276 | 0.7756 | 0.7852 | 5.6559 | 5.6917 | 6.4114 |
| (0.3, 0.25, −0.312) | −0.0792 | 0.7722 | 0.7778 | 5.6559 | 5.7056 | 6.5440 |
| (0.35, 0.312, −0.438) | 0.0328 | 0.7611 | 0.7644 | 5.6560 | 5.7109 | 6.5525 |
| (0.35, −0.062, 0.062) | −0.0212 | 0.7789 | 0.7881 | 5.6560 | 5.6829 | 6.2596 |
| (0.05, −0.375, 0.438) | −0.2519 | 0.9126 | 0.9194 | 5.7719 | 5.8065 | 6.5219 |
| (0.4, 0.25, −0.438) | 0.0882 | 0.7485 | 0.7503 | 5.6561 | 5.7042 | 6.5166 |
| (0.15, 0.312, −0.438) | −0.2349 | 0.9167 | 0.9193 | 5.7904 | 5.8370 | 6.6264 |
| (0.05, 0.312, −0.438) | −0.2767 | 0.9122 | 0.9190 | 5.8045 | 5.8449 | 6.5856 |
| (0.3, 0, −0.062) | −0.1497 | 0.8201 | 0.8283 | 5.6567 | 5.6865 | 6.4706 |
| (0.05, 0.375, 0.5) | −0.2450 | 0.9121 | 0.9185 | 5.7957 | 5.8376 | 6.5109 |
| (0.15, 0.438, 0.5) | −0.1934 | 0.9164 | 0.9185 | 5.7680 | 5.8137 | 6.5477 |
| (0.15, −0.438, 0.312) | −0.2280 | 0.9145 | 0.9185 | 5.8415 | 5.8885 | 6.5929 |
| (0.1, −0.062, 0.062) | −0.3940 | 0.9124 | 0.9183 | 5.8322 | 5.8616 | 6.9818 |
| (0.3, 0.125, −0.125) | −0.1218 | 0.7583 | 0.7673 | 5.6574 | 5.6973 | 6.4309 |
| (0.4, 0.312, −0.375) | 0.0782 | 0.6950 | 0.6997 | 5.6577 | 5.7017 | 6.3562 |
| (0.05, 0.25, −0.375) | −0.3234 | 0.9099 | 0.9169 | 5.8247 | 5.8636 | 6.6868 |
| (0.1, 0.375, −0.375) | −0.2987 | 0.9127 | 0.9166 | 5.7695 | 5.8164 | 6.5831 |
| (0.45, 0.125, −0.312) | 0.1127 | 0.7499 | 0.7531 | 5.6592 | 5.6878 | 6.3467 |
| (0.05, −0.438, 0.5) | −0.2396 | 0.9096 | 0.9158 | 5.7683 | 5.8063 | 6.4728 |
| (0.3, 0, 0) | −0.1234 | 0.7882 | 0.7983 | 5.6598 | 5.6926 | 6.4020 |
| (0.1, 0, 0) | −0.4032 | 0.9106 | 0.9156 | 5.8280 | 5.8598 | 6.9713 |
| (0.45, 0.188, −0.375) | 0.1217 | 0.7308 | 0.7332 | 5.6599 | 5.6946 | 6.3890 |
| (0.05, 0.438, 0.438) | −0.2406 | 0.9094 | 0.9154 | 5.8001 | 5.8439 | 6.4758 |
| (0.35, −0.125, 0.062) | −0.0401 | 0.8051 | 0.8138 | 5.6603 | 5.6874 | 6.3296 |
| (0.15, 0.25, −0.375) | −0.2871 | 0.9124 | 0.9151 | 5.7986 | 5.8394 | 6.6959 |
| (0.1, 0.125, −0.25) | −0.3889 | 0.9100 | 0.9146 | 5.8638 | 5.8915 | 6.8681 |
| (0.15, 0.375, −0.438) | −0.2263 | 0.9126 | 0.9146 | 5.7626 | 5.8099 | 6.5866 |
| (0.1, −0.375, 0.25) | −0.3176 | 0.9092 | 0.9145 | 5.8601 | 5.9104 | 6.6644 |
| (0.45, 0.25, −0.375) | 0.1133 | 0.7088 | 0.7116 | 5.6614 | 5.6978 | 6.3129 |
| (0.1, 0.062, −0.062) | −0.4061 | 0.9091 | 0.9134 | 5.8195 | 5.8545 | 6.9477 |
| (0.4, 0.125, −0.125) | 0.0480 | 0.7338 | 0.7409 | 5.6621 | 5.6884 | 6.1589 |
| (0.35, −0.062, −0.062) | −0.0625 | 0.8188 | 0.8264 | 5.6621 | 5.6856 | 6.3990 |

BoltzTraP2 returned 0.9608 eV for the valence band's top and 5.6146 eV for the conduction band's bottom. Their difference is a gap of 4.654 eV, against 4.702 eV in the run that relaxed the cell, which had rVV10 and other settings, and no spin–orbit coupling. A semilocal gap is too narrow, and a hybrid functional widens it by mixing in exact exchange. In separate runs in our DFT code, the dielectric-dependent hybrid of r²SCAN made this state's gap 2.486 eV wider than r²SCAN did, so for transport the two sides were moved that much further apart. That matters only for carriers that heat excites across it, and leaves the masses as they are.

A series can swing between its points, so 40 further k-points beside the edges were calculated and kept out of the fit:

| k | V1 calculated | V1 fitted | C1 calculated | C1 fitted |
| --- | --- | --- | --- | --- |
| (−0.003, 0.005, 0.009) | 0.9407 | 0.9403 | 5.8692 | 5.8716 |
| (0.016, −0.014, 0.006) | 0.9410 | 0.9408 | 5.8700 | 5.8703 |
| (0.01, 0.035, −0.024) | 0.9400 | 0.9397 | 5.8650 | 5.8675 |
| (0.041, −0.028, −0.044) | 0.9277 | 0.9276 | 5.8767 | 5.8773 |
| (−0.003, 0.13, −0.116) | 0.9426 | 0.9426 | 5.8531 | 5.8542 |
| (0.016, 0.111, −0.119) | 0.9431 | 0.9432 | 5.8548 | 5.8546 |
| (0.01, 0.16, −0.149) | 0.9427 | 0.9427 | 5.8431 | 5.8440 |
| (0.041, 0.097, −0.169) | 0.9335 | 0.9335 | 5.8637 | 5.8649 |
| (−0.003, 0.255, −0.241) | 0.9489 | 0.9489 | 5.8207 | 5.8211 |
| (0.016, 0.236, −0.243) | 0.9497 | 0.9497 | 5.8206 | 5.8207 |
| (0.01, 0.285, −0.274) | 0.9494 | 0.9495 | 5.8093 | 5.8097 |
| (0.041, 0.222, −0.294) | 0.9423 | 0.9424 | 5.8244 | 5.8244 |
| (−0.003, 0.38, −0.366) | 0.9565 | 0.9565 | 5.7907 | 5.7910 |
| (0.016, 0.361, −0.368) | 0.9572 | 0.9572 | 5.7887 | 5.7887 |
| (0.01, 0.41, −0.399) | 0.9567 | 0.9567 | 5.7843 | 5.7848 |
| (0.041, 0.347, −0.419) | 0.9490 | 0.9489 | 5.7877 | 5.7878 |
| (−0.003, −0.495, −0.491) | 0.9604 | 0.9601 | 5.7822 | 5.7843 |
| (0.016, 0.486, −0.493) | 0.9604 | 0.9605 | 5.7820 | 5.7833 |
| (0.01, −0.465, 0.476) | 0.9598 | 0.9596 | 5.7814 | 5.7823 |
| (0.041, 0.472, 0.456) | 0.9482 | 0.9481 | 5.7864 | 5.7869 |
| (0.297, 0.005, 0.009) | 0.7897 | 0.7897 | 5.6661 | 5.6662 |
| (0.316, −0.014, 0.006) | 0.7986 | 0.7986 | 5.6516 | 5.6517 |
| (0.31, 0.035, −0.024) | 0.7806 | 0.7806 | 5.6573 | 5.6574 |
| (0.341, −0.028, −0.044) | 0.8175 | 0.8175 | 5.6384 | 5.6384 |
| (0.297, 0.13, −0.116) | 0.7566 | 0.7566 | 5.6663 | 5.6663 |
| (0.316, 0.111, −0.119) | 0.7693 | 0.7693 | 5.6463 | 5.6464 |
| (0.31, 0.16, −0.149) | 0.7421 | 0.7422 | 5.6627 | 5.6628 |
| (0.341, 0.097, −0.169) | 0.7939 | 0.7938 | 5.6221 | 5.6220 |
| (0.397, 0.005, −0.116) | 0.8016 | 0.8016 | 5.6306 | 5.6307 |
| (0.416, −0.014, −0.119) | 0.8004 | 0.8004 | 5.6458 | 5.6458 |
| (0.41, 0.035, −0.149) | 0.7925 | 0.7926 | 5.6294 | 5.6293 |
| (0.441, −0.028, −0.169) | 0.7918 | 0.7918 | 5.6910 | 5.6911 |
| (0.397, 0.13, −0.241) | 0.7707 | 0.7707 | 5.6173 | 5.6173 |
| (0.416, 0.111, −0.243) | 0.7722 | 0.7723 | 5.6258 | 5.6257 |
| (0.41, 0.16, −0.274) | 0.7565 | 0.7566 | 5.6226 | 5.6225 |
| (0.441, 0.097, −0.294) | 0.7644 | 0.7643 | 5.6603 | 5.6602 |
| (0.397, 0.255, −0.366) | 0.7332 | 0.7332 | 5.6325 | 5.6326 |
| (0.416, 0.236, −0.368) | 0.7335 | 0.7335 | 5.6353 | 5.6352 |
| (0.41, 0.285, −0.399) | 0.7200 | 0.7200 | 5.6445 | 5.6445 |
| (0.441, 0.222, −0.419) | 0.7290 | 0.7289 | 5.6634 | 5.6632 |

Over all the bands, weighted by how near each level is to its edge, the root mean square miss is 0.3 meV. The series overshoots the calculated edges by 4 meV at most.

### Valleys and band edges

A valley is a minimum of a band's distance from the gap. Minima with a barrier of under 15 meV between them count as one valley, which is placed at a point of symmetry if it holds one, and its depth is that of its lowest point. These lie within 0.3 eV of their edge. Copies are those that symmetry makes, less any that are joined in that way, and more copies or bands hold more carriers at the same energy. Each band here holds one electron to a cell, since the two spins are counted apart.

| Carriers | k | Depth (eV) | Copies | Bands |
| --- | --- | --- | --- | --- |
| holes | (0, 0.5, 0.5) | 0.000 | 1 | 2 |
| electrons | (0.381, 0.125, −0.222) | 0.000 | 2 | 1 |
| electrons | (−0.381, −0.083, 0.181) | 0.027 | 2 | 1 |
| electrons | (0, 0.5, 0.5) | 0.170 | 1 | 1 |

The highest valence band is 0.80 eV wide among the calculated points, and the lowest conduction band 0.62 eV.

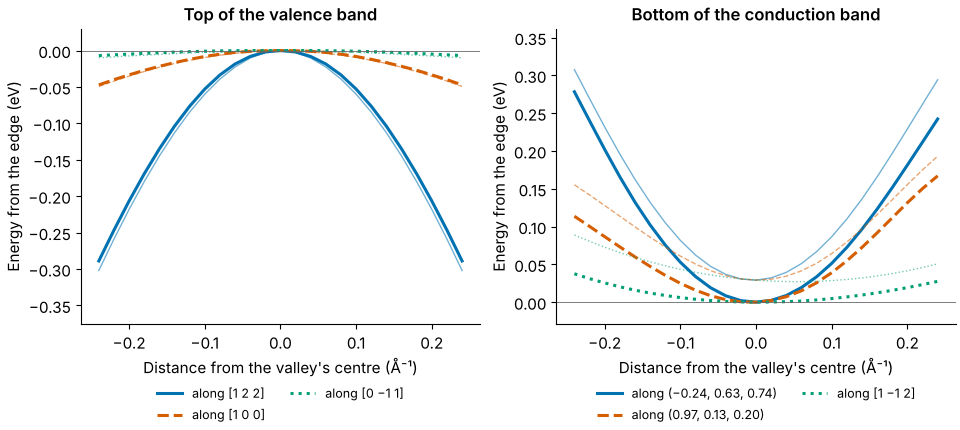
The interpolated bands of Sn2B2OF8 (S1) near each edge, in r²SCAN with spin–orbit coupling, along the three principal axes of that side's conductivity. Thick lines are the band at the edge, and thin ones any of the next three that come into view. The two panels have their own scales.

The band at the holes' edge, in eV from that edge, through k = (0, 0.5, 0.5):

| Distance (Å⁻¹) | Along [1 2 2] | Along [1 0 0] | Along [0 −1 1] |
| --- | --- | --- | --- |
| −0.24 | −0.2889 | −0.0472 | −0.0069 |
| −0.22 | −0.2466 | −0.0400 | −0.0059 |
| −0.20 | −0.2066 | −0.0334 | −0.0049 |
| −0.18 | −0.1693 | −0.0272 | −0.0039 |
| −0.16 | −0.1350 | −0.0217 | −0.0030 |
| −0.14 | −0.1039 | −0.0166 | −0.0021 |
| −0.12 | −0.0765 | −0.0121 | −0.0015 |
| −0.10 | −0.0529 | −0.0082 | −0.0009 |
| −0.08 | −0.0335 | −0.0050 | −0.0005 |
| −0.06 | −0.0185 | −0.0026 | −0.0002 |
| −0.04 | −0.0081 | −0.0011 | 0.0000 |
| −0.02 | −0.0020 | −0.0003 | 0.0000 |
| 0.00 | 0.0000 | 0.0000 | 0.0000 |
| 0.02 | −0.0020 | −0.0003 | 0.0000 |
| 0.04 | −0.0081 | −0.0011 | 0.0000 |
| 0.06 | −0.0185 | −0.0026 | −0.0002 |
| 0.08 | −0.0335 | −0.0050 | −0.0005 |
| 0.10 | −0.0529 | −0.0082 | −0.0009 |
| 0.12 | −0.0765 | −0.0121 | −0.0015 |
| 0.14 | −0.1039 | −0.0166 | −0.0021 |
| 0.16 | −0.1350 | −0.0217 | −0.0030 |
| 0.18 | −0.1693 | −0.0272 | −0.0039 |
| 0.20 | −0.2066 | −0.0334 | −0.0049 |
| 0.22 | −0.2466 | −0.0400 | −0.0059 |
| 0.24 | −0.2889 | −0.0472 | −0.0069 |

Its rise is its mean move away from the gap at ±0.04 Å⁻¹, and a parabola has m/mₑ = 3.81 eV Å² × k² over that rise. These masses are the fitted series' at this one point, and the next section's average over all the warm carriers.

| Along | Rise (meV) | Mass (mₑ) |
| --- | --- | --- |
| [1 2 2] | 8.10 | 0.75 |
| [1 0 0] | 1.10 | 5.5 |
| [0 −1 1] | 0.00 | flat |

The band at the electrons' edge, in eV from that edge, through k = (0.381, 0.125, −0.222):

| Distance (Å⁻¹) | Along (−0.24, 0.63, 0.74) | Along (0.97, 0.13, 0.20) | Along [1 −1 2] |
| --- | --- | --- | --- |
| −0.24 | 0.2783 | 0.1137 | 0.0376 |
| −0.22 | 0.2400 | 0.1003 | 0.0312 |
| −0.20 | 0.2021 | 0.0867 | 0.0255 |
| −0.18 | 0.1659 | 0.0732 | 0.0204 |
| −0.16 | 0.1324 | 0.0600 | 0.0159 |
| −0.14 | 0.1023 | 0.0474 | 0.0121 |
| −0.12 | 0.0757 | 0.0356 | 0.0089 |
| −0.10 | 0.0529 | 0.0250 | 0.0061 |
| −0.08 | 0.0340 | 0.0159 | 0.0039 |
| −0.06 | 0.0191 | 0.0086 | 0.0022 |
| −0.04 | 0.0085 | 0.0034 | 0.0010 |
| −0.02 | 0.0021 | 0.0005 | 0.0003 |
| 0.00 | 0.0001 | 0.0001 | 0.0001 |
| 0.02 | 0.0024 | 0.0023 | 0.0002 |
| 0.04 | 0.0089 | 0.0073 | 0.0007 |
| 0.06 | 0.0194 | 0.0151 | 0.0016 |
| 0.08 | 0.0336 | 0.0257 | 0.0030 |
| 0.10 | 0.0514 | 0.0390 | 0.0048 |
| 0.12 | 0.0725 | 0.0548 | 0.0070 |
| 0.14 | 0.0966 | 0.0725 | 0.0095 |
| 0.16 | 0.1231 | 0.0917 | 0.0124 |
| 0.18 | 0.1516 | 0.1117 | 0.0157 |
| 0.20 | 0.1814 | 0.1316 | 0.0193 |
| 0.22 | 0.2118 | 0.1503 | 0.0233 |
| 0.24 | 0.2423 | 0.1671 | 0.0276 |

Its rises and masses are found in the same way.

| Along | Rise (meV) | Mass (mₑ) |
| --- | --- | --- |
| (−0.24, 0.63, 0.74) | 8.60 | 0.71 |
| (0.97, 0.13, 0.20) | 5.25 | 1.2 |
| [1 −1 2] | 0.75 | 8.1 |

### Effective masses

The mass that counts for conduction averages over every valley and band that the carriers occupy. With one time τ between collisions, σ = ne²τ/m, so the calculated σ/τ and n give the tensor 1/m without any knowledge of τ.

For holes at 300 K, BoltzTraP2 returned these densities and conductivities, with σ/τ in 10¹⁶ S/(m s):

| Fermi level into the band (eV) | Holes per cm³ | xx | xy | xz | yy | yz | zz |
| --- | --- | --- | --- | --- | --- | --- | --- |
| −0.260 | 1.09×10¹⁶ | 0.0059 | −0.0009 | −0.0014 | 0.0117 | 0.0181 | 0.0291 |
| −0.240 | 2.36×10¹⁶ | 0.0128 | −0.0020 | −0.0031 | 0.0254 | 0.0393 | 0.0632 |
| −0.220 | 5.12×10¹⁶ | 0.0278 | −0.0044 | −0.0067 | 0.0550 | 0.0852 | 0.1372 |
| −0.200 | 1.11×10¹⁷ | 0.0602 | −0.0094 | −0.0146 | 0.1193 | 0.1847 | 0.2974 |
| −0.180 | 2.40×10¹⁷ | 0.1305 | −0.0205 | −0.0316 | 0.2587 | 0.4004 | 0.6447 |
| −0.160 | 5.21×10¹⁷ | 0.2828 | −0.0443 | −0.0686 | 0.5606 | 0.8677 | 1.3969 |
| −0.140 | 1.13×10¹⁸ | 0.6124 | −0.0960 | −0.1485 | 1.2140 | 1.8792 | 3.0253 |
| −0.120 | 2.44×10¹⁸ | 1.3248 | −0.2079 | −0.3214 | 2.6266 | 4.0655 | 6.5448 |
| −0.100 | 5.27×10¹⁸ | 2.8588 | −0.4492 | −0.6943 | 5.6701 | 8.7761 | 14.1266 |
| −0.080 | 1.13×10¹⁹ | 6.1373 | −0.9669 | −1.4936 | 12.1824 | 18.8549 | 30.3432 |
| −0.060 | 2.41×10¹⁹ | 13.0349 | −2.0653 | −3.1857 | 25.9178 | 40.1090 | 64.5172 |
| −0.040 | 5.04×10¹⁹ | 27.0933 | −4.3421 | −6.6784 | 54.0588 | 83.6401 | 134.4160 |

Between those rows, the 1.0×10¹⁷ holes per cm³ of a net doping of 10¹⁷ have this σ/τ, in the same unit:

```
    0.0543    -0.0085    -0.0132
   -0.0085     0.1076     0.1666
   -0.0132     0.1666     0.2682
```

Dividing by ne²/mₑ = 0.2818, also in that unit, gives 1/m in 1/mₑ:

```
    0.193    -0.030    -0.047
   -0.030     0.382     0.591
   -0.047     0.591     0.952
```

Its principal masses are 0.75 along [1 2 2], 5.3 along [1 0 0] and over 30 along [−1 2 −2]. The conductivity mass of grains side by side is their harmonic mean, 1.97 mₑ. The Fermi level lies 0.203 eV from the edge, inside the gap, where one parabolic band of free electrons would hold 9.88×10¹⁵ per cm³. The density-of-states mass is therefore (1.00×10¹⁷/9.88×10¹⁵)^(2/3) = 4.68 mₑ.

With four different tenths of the k-points left out of the fit, though never the two at the edges, the conductivity mass is 1.966, 1.966, 1.966 and 1.965. Its largest change, 7.0×10⁻⁴ mₑ, is taken as the error from the sampling.

For electrons at 300 K, BoltzTraP2 returned these densities and conductivities, with σ/τ in 10¹⁶ S/(m s):

| Fermi level into the band (eV) | Electrons per cm³ | xx | xy | xz | yy | yz | zz |
| --- | --- | --- | --- | --- | --- | --- | --- |
| −0.230 | 1.24×10¹⁶ | 0.0253 | −0.0034 | −0.0034 | 0.0207 | 0.0194 | 0.0276 |
| −0.210 | 2.69×10¹⁶ | 0.0548 | −0.0075 | −0.0073 | 0.0449 | 0.0422 | 0.0599 |
| −0.190 | 5.84×10¹⁶ | 0.1188 | −0.0162 | −0.0160 | 0.0973 | 0.0915 | 0.1299 |
| −0.170 | 1.27×10¹⁷ | 0.2575 | −0.0352 | −0.0346 | 0.2110 | 0.1983 | 0.2815 |
| −0.150 | 2.74×10¹⁷ | 0.5579 | −0.0764 | −0.0751 | 0.4571 | 0.4297 | 0.6101 |
| −0.130 | 5.94×10¹⁷ | 1.2080 | −0.1654 | −0.1627 | 0.9898 | 0.9305 | 1.3213 |
| −0.110 | 1.28×10¹⁸ | 2.6123 | −0.3578 | −0.3522 | 2.1405 | 2.0124 | 2.8579 |
| −0.090 | 2.77×10¹⁸ | 5.6335 | −0.7724 | −0.7608 | 4.6162 | 4.3412 | 6.1663 |
| −0.070 | 5.95×10¹⁸ | 12.0784 | −1.6593 | −1.6366 | 9.8981 | 9.3138 | 13.2350 |
| −0.050 | 1.26×10¹⁹ | 25.5905 | −3.5296 | −3.4920 | 20.9742 | 19.7597 | 28.1034 |
| −0.030 | 2.63×10¹⁹ | 52.9840 | −7.3681 | −7.3342 | 43.4403 | 41.0243 | 58.4480 |
| −0.010 | 5.29×10¹⁹ | 105.3570 | −14.8858 | −14.9893 | 86.4411 | 82.0123 | 117.2120 |

Between those rows, the 1.0×10¹⁷ electrons per cm³ of a net doping of 10¹⁷ have this σ/τ, in the same unit:

```
    0.2035    -0.0278    -0.0274
   -0.0278     0.1667     0.1567
   -0.0274     0.1567     0.2225
```

Dividing by ne²/mₑ = 0.2818, also in that unit, gives 1/m in 1/mₑ:

```
    0.722    -0.099    -0.097
   -0.099     0.592     0.556
   -0.097     0.556     0.789
```

Its principal masses are 0.78 along (−0.24, 0.63, 0.74), 1.5 along (0.97, 0.13, 0.20) and 8.0 along [−1 1 −2]. The conductivity mass of grains side by side is their harmonic mean, 1.43 mₑ. The Fermi level lies 0.176 eV from the edge, inside the gap, where one parabolic band of free electrons would hold 2.76×10¹⁶ per cm³. The density-of-states mass is therefore (1.00×10¹⁷/2.76×10¹⁶)^(2/3) = 2.36 mₑ.

With four different tenths of the k-points left out of the fit, though never the two at the edges, the conductivity mass is 1.421, 1.429, 1.432 and 1.426. Its largest change, 0.0056 mₑ, is taken as the error from the sampling. BoltzTraP2's four fits and sums, for both carriers, took 23 s on 4 CPUs (Intel Xeon).

Hotter carriers reach further from the edge, where a band is no longer a parabola and other valleys begin:

| Carriers | T (K) | Lightest | Middle | Heaviest | Conductivity mass | Density-of-states mass |
| --- | --- | --- | --- | --- | --- | --- |
| holes | 300 | 0.754 | 5.26 | over 30 | 1.97 | 4.68 |
| holes | 600 | 0.883 | 6.90 | over 30 | 2.33 | 4.55 |
| holes | 900 | 1.04 | 8.38 | over 30 | 2.75 | 4.45 |
| electrons | 300 | 0.776 | 1.45 | 7.97 | 1.43 | 2.36 |
| electrons | 600 | 0.891 | 2.25 | 11.2 | 1.81 | 2.96 |
| electrons | 900 | 0.997 | 3.26 | 14.5 | 2.18 | 3.27 |

### The undoped crystal

A band holds carriers as N = 2(m kT/2πħ²)^(3/2) levels at its edge would, with m the density-of-states mass above. Heat then excites nᵢ = √(N_c N_v) exp(−E_g/2kT) of each kind. The gap is 4.654 + 2.486 = 7.140 eV, with the correction from the dielectric-dependent hybrid of r²SCAN, and is kept at its value for atoms at rest. Hybrids differ in how much exact exchange they mix in, and so in the gap. In the calculation of this polymorph's optics, HSE06 widens it by 5.431 − 4.702 = 0.729 eV. That would multiply nᵢ at 300 K by exp((2.486 − 0.729) eV/2kT), which is about 5.7×10¹⁴, and shows how uncertain nᵢ is.

| T (K) | N_c (per cm³) | N_v (per cm³) | E_g/2kT | nᵢ (per cm³) | Fermi level above the valence top (eV) |
| --- | --- | --- | --- | --- | --- |
| 300 | 9.08×10¹⁹ | 2.54×10²⁰ | 138.09 | 1.62×10⁻⁴⁰ | 3.583 |
| 600 | 3.61×10²⁰ | 6.88×10²⁰ | 69.05 | 5.15×10⁻¹⁰ | 3.587 |
| 900 | 7.72×10²⁰ | 1.23×10²¹ | 46.03 | 9.94 | 3.588 |

### The Hall effect

With one kind of carrier alone, a Hall measurement gives n/r in place of the carriers' density n. With one time between collisions, the factor r is 1 for a single parabolic band, and departs from it where bands are warped or where light and heavy carriers conduct together. The sums were taken on a mesh of 125×99×99. For each carrier, S is the sum of v²(−∂f/∂E) along an axis, in 1/mₑ, and A is that of the slopes times the band's curvature in the plane of two axes, in 1/mₑ². For a field along axis 3, r₃ = A₁₂/(S₁S₂), and likewise for the others. None is given where the carriers would have to move along an axis with a mass over 3, since they would hop. A time that changes with energy would raise r. The fit and these sums took 27 s on 16 CPUs (AMD EPYC).

For electrons, axes 1, 2 and 3 lie along (−0.24, 0.63, 0.74), (0.97, 0.13, 0.20) and [1 −1 2].

| T (K) | Per cm³ | S₁ | S₂ | S₃ | A₂₃ | A₁₃ | A₁₂ | r₃ |
| --- | --- | --- | --- | --- | --- | --- | --- | --- |
| 300 | 10¹⁷ | 1.289 | 0.6888 | 0.1255 | 0.09040 | 0.1529 | 0.8975 | 1.01 |
| 300 | 10¹⁹ | 1.287 | 0.6856 | 0.1250 | 0.08973 | 0.1519 | 0.8919 | 1.01 |
| 300 | 10²⁰ | 1.267 | 0.6575 | 0.1208 | 0.08386 | 0.1432 | 0.8440 | 1.01 |
| 600 | 10¹⁷ | 1.117 | 0.4485 | 0.09146 | 0.04863 | 0.08695 | 0.5289 | 1.06 |
| 600 | 10¹⁹ | 1.115 | 0.4469 | 0.09123 | 0.04834 | 0.08650 | 0.5264 | 1.06 |
| 600 | 10²⁰ | 1.105 | 0.4323 | 0.08917 | 0.04583 | 0.08253 | 0.5042 | 1.06 |
| 900 | 10¹⁷ | 0.9906 | 0.3146 | 0.07330 | 0.03019 | 0.05262 | 0.3336 | 1.09 |
| 900 | 10¹⁹ | 0.9899 | 0.3138 | 0.07319 | 0.03007 | 0.05241 | 0.3324 | 1.09 |
| 900 | 10²⁰ | 0.9836 | 0.3065 | 0.07220 | 0.02900 | 0.05053 | 0.3217 | 1.09 |

### Limits

A mass's error bar is its largest change when a tenth of the k-points is left out of the fit. That covers the sampling alone, and not the functional or the model. Along [1 0 0] and [−1 2 −2] the holes' mass is over 3, so their motion that way would be by hopping, and band transport's values along it aren't to be believed. Along [−1 1 −2] the electrons' mass is over 3, so their motion that way would be by hopping, and band transport's values along it aren't to be believed. No Boltzmann mobility is given. It would need the static permittivity and the elastic constants of this cell from DFT. Whether the crystal can be doped is a question for its defects.

## Thermoelectric transport in Sn2B2OF8 (S1)

The bands are VASP's, in r²SCAN, with a Hubbard U where the polymorph has one.

The values are those of state S1, which stands for the polymorph. The bands, and any rates of scattering, are those of the calculation of the carriers.

### From the bands alone

The Seebeck coefficient S is the mean entropy that a carrier takes with it, over its charge. It depends on how the time between collisions changes with energy, and not on its size, so with few carriers, all of one kind, the bands nearly settle it. Rigid bands are filled to each doping. Two simple models show how much it hangs on the scattering: one time for all carriers, and a rate in proportion to the density of states, as sound waves give. σ/τ is the conductivity for each second of that one time. A mean S is tr(σS)/tr σ, in which each direction counts by its conductivity, so off-diagonal terms can put it outside the three entries shown. The second model's rate can turn the sign of S, which is that model's doing and no prediction. Where heat excites about as many carriers as the doping gives, electrons and holes cancel in S, which then hangs on the gap and on the ratio of their times.

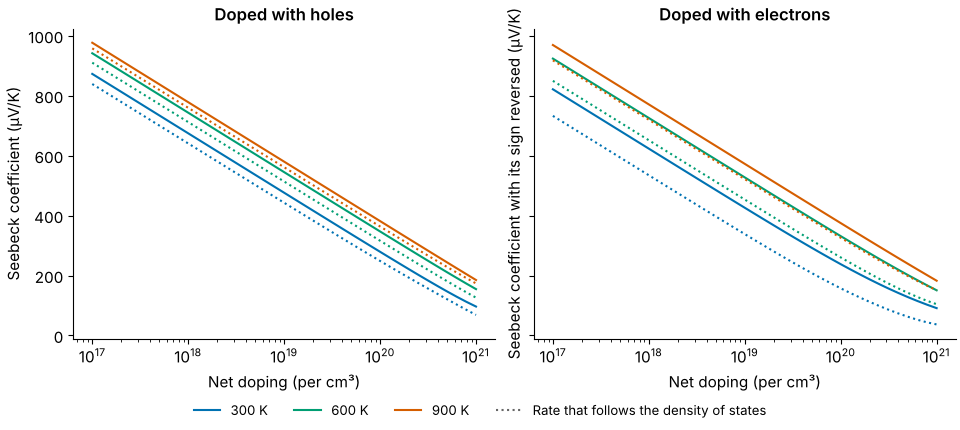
The Seebeck coefficient of Sn2B2OF8 (S1) from its bands alone, for grains side by side. Solid lines give every carrier the same time between collisions, and dotted ones a rate of scattering in proportion to the density of states.

With holes, BoltzTraP2's sums give the following, with S in μV/K:

| T (K) | Net doping per cm³ | Fermi level into the band (eV) | S xx | S yy | S zz | Mean S | Mean S in the second model | σ/τ (S/(m s)) |
| --- | --- | --- | --- | --- | --- | --- | --- | --- |
| 300 | 10¹⁷ | −0.203 | +861 | +905 | +823 | +873 | +839 | 1.43×10¹⁵ |
| 300 | 3×10¹⁷ | −0.174 | +767 | +811 | +729 | +778 | +744 | 4.30×10¹⁵ |
| 300 | 10¹⁸ | −0.143 | +663 | +708 | +625 | +674 | +641 | 1.43×10¹⁶ |
| 300 | 3×10¹⁸ | −0.115 | +569 | +613 | +530 | +580 | +546 | 4.30×10¹⁶ |
| 300 | 10¹⁹ | −0.083 | +465 | +510 | +427 | +476 | +443 | 1.43×10¹⁷ |
| 300 | 3×10¹⁹ | −0.054 | +370 | +416 | +334 | +382 | +349 | 4.29×10¹⁷ |
| 300 | 10²⁰ | −0.020 | +267 | +316 | +235 | +279 | +249 | 1.42×10¹⁸ |
| 300 | 3×10²⁰ | +0.015 | +174 | +232 | +157 | +188 | +161 | 4.17×10¹⁸ |
| 300 | 10²¹ | +0.073 | +80 | +165 | +106 | +96 | +69 | 1.28×10¹⁹ |
| 600 | 10¹⁷ | −0.457 | +930 | +1011 | +951 | +942 | +910 | 1.21×10¹⁵ |
| 600 | 3×10¹⁷ | −0.400 | +836 | +917 | +856 | +847 | +816 | 3.63×10¹⁵ |
| 600 | 10¹⁸ | −0.338 | +732 | +813 | +753 | +743 | +712 | 1.21×10¹⁶ |
| 600 | 3×10¹⁸ | −0.281 | +637 | +718 | +658 | +649 | +617 | 3.63×10¹⁶ |
| 600 | 10¹⁹ | −0.219 | +534 | +615 | +555 | +545 | +514 | 1.21×10¹⁷ |
| 600 | 3×10¹⁹ | −0.161 | +439 | +520 | +460 | +450 | +419 | 3.62×10¹⁷ |
| 600 | 10²⁰ | −0.097 | +336 | +417 | +358 | +347 | +316 | 1.20×10¹⁸ |
| 600 | 3×10²⁰ | −0.035 | +243 | +324 | +268 | +254 | +223 | 3.53×10¹⁸ |
| 600 | 10²¹ | +0.047 | +147 | +222 | +175 | +155 | +126 | 1.09×10¹⁹ |
| 900 | 10¹⁷ | −0.730 | +974 | +1031 | +990 | +977 | +958 | 1.03×10¹⁵ |
| 900 | 3×10¹⁷ | −0.645 | +880 | +936 | +895 | +882 | +863 | 3.08×10¹⁵ |
| 900 | 10¹⁸ | −0.552 | +776 | +833 | +792 | +778 | +760 | 1.03×10¹⁶ |
| 900 | 3×10¹⁸ | −0.466 | +681 | +738 | +697 | +684 | +665 | 3.07×10¹⁶ |
| 900 | 10¹⁹ | −0.373 | +578 | +634 | +593 | +580 | +561 | 1.02×10¹⁷ |
| 900 | 3×10¹⁹ | −0.287 | +483 | +539 | +499 | +485 | +467 | 3.07×10¹⁷ |
| 900 | 10²⁰ | −0.192 | +380 | +435 | +395 | +382 | +364 | 1.02×10¹⁸ |
| 900 | 3×10²⁰ | −0.102 | +287 | +340 | +301 | +287 | +271 | 2.99×10¹⁸ |
| 900 | 10²¹ | +0.008 | +188 | +232 | +198 | +185 | +174 | 9.38×10¹⁸ |

With four different tenths of the k-points left out of the fit, the mean S at 300 K and 10¹⁹ holes per cm³ is +476.2, +476.1, +476.1 and +476.2.

With electrons, BoltzTraP2's sums give the following, with S in μV/K:

| T (K) | Net doping per cm³ | Fermi level into the band (eV) | S xx | S yy | S zz | Mean S | Mean S in the second model | σ/τ (S/(m s)) |
| --- | --- | --- | --- | --- | --- | --- | --- | --- |
| 300 | 10¹⁷ | −0.176 | −812 | −795 | −844 | −821 | −733 | 1.98×10¹⁵ |
| 300 | 3×10¹⁷ | −0.148 | −717 | −701 | −750 | −727 | −638 | 5.93×10¹⁵ |
| 300 | 10¹⁸ | −0.116 | −614 | −597 | −646 | −623 | −535 | 1.98×10¹⁶ |
| 300 | 3×10¹⁸ | −0.088 | −519 | −503 | −552 | −529 | −440 | 5.92×10¹⁶ |
| 300 | 10¹⁹ | −0.056 | −416 | −400 | −449 | −426 | −338 | 1.97×10¹⁷ |
| 300 | 3×10¹⁹ | −0.026 | −324 | −307 | −357 | −334 | −248 | 5.88×10¹⁷ |
| 300 | 10²⁰ | +0.010 | −227 | −210 | −261 | −238 | −157 | 1.92×10¹⁸ |
| 300 | 3×10²⁰ | +0.050 | −146 | −129 | −182 | −160 | −89 | 5.47×10¹⁸ |
| 300 | 10²¹ | +0.111 | −69 | −60 | −112 | −91 | −37 | 1.55×10¹⁹ |
| 600 | 10¹⁷ | −0.424 | −898 | −886 | −950 | −924 | −850 | 1.56×10¹⁵ |
| 600 | 3×10¹⁷ | −0.367 | −803 | −791 | −856 | −829 | −755 | 4.67×10¹⁵ |
| 600 | 10¹⁸ | −0.304 | −700 | −688 | −752 | −726 | −651 | 1.56×10¹⁶ |
| 600 | 3×10¹⁸ | −0.248 | −605 | −593 | −658 | −631 | −557 | 4.67×10¹⁶ |
| 600 | 10¹⁹ | −0.185 | −501 | −490 | −554 | −527 | −453 | 1.55×10¹⁷ |
| 600 | 3×10¹⁹ | −0.128 | −407 | −396 | −460 | −433 | −360 | 4.64×10¹⁷ |
| 600 | 10²⁰ | −0.063 | −305 | −294 | −357 | −331 | −261 | 1.53×10¹⁸ |
| 600 | 3×10²⁰ | +0.001 | −213 | −204 | −266 | −242 | −177 | 4.43×10¹⁸ |
| 600 | 10²¹ | +0.084 | −117 | −116 | −170 | −151 | −104 | 1.33×10¹⁹ |
| 900 | 10¹⁷ | −0.694 | −939 | −937 | −989 | −969 | −918 | 1.29×10¹⁵ |
| 900 | 3×10¹⁷ | −0.609 | −845 | −843 | −894 | −875 | −823 | 3.88×10¹⁵ |
| 900 | 10¹⁸ | −0.516 | −741 | −739 | −791 | −771 | −720 | 1.29×10¹⁶ |
| 900 | 3×10¹⁸ | −0.430 | −647 | −644 | −696 | −676 | −625 | 3.88×10¹⁶ |
| 900 | 10¹⁹ | −0.337 | −543 | −541 | −592 | −573 | −522 | 1.29×10¹⁷ |
| 900 | 3×10¹⁹ | −0.251 | −449 | −446 | −498 | −478 | −428 | 3.87×10¹⁷ |
| 900 | 10²⁰ | −0.156 | −345 | −344 | −394 | −375 | −326 | 1.28×10¹⁸ |
| 900 | 3×10²⁰ | −0.066 | −252 | −252 | −300 | −282 | −237 | 3.75×10¹⁸ |
| 900 | 10²¹ | +0.045 | −152 | −156 | −198 | −183 | −151 | 1.16×10¹⁹ |

With four different tenths of the k-points left out of the fit, the mean S at 300 K and 10¹⁹ electrons per cm³ is −425.6, −425.8, −426.2 and −425.8.

### Limits

The error bar on a Seebeck coefficient from the bands alone is its largest change when a tenth of the k-points is left out of the fit. That covers the sampling alone, and not the functional or the model. Along [1 0 0] and [−1 2 −2] the holes' mass is over 3, so their motion that way would be by hopping, and band transport's values along it aren't to be believed. Along [−1 1 −2] the electrons' mass is over 3, so their motion that way would be by hopping, and band transport's values along it aren't to be believed. No power factor is given. It would need the static permittivity and the elastic constants of this cell from DFT. The bands are taken as rigid, and as they are at 0 K. Whether the crystal can be doped so far, or survives these temperatures, isn't decided here.
